# Simulated properties of KRb3Ca6Au2F18, polymorph S23

The nominal charges in KRb3Ca6Au2F18 are K +1, Rb +1, Ca +2, Au +1 and F -1. A structure search gave the polymorphs and their orderings their names. “The learned potential” is the interatomic potential of that search. Our DFT code, like VASP, is a plane-wave DFT code. These logs supplement a report on the compound, whose other calculations supply the inputs that aren't derived here.

S23, an ordered state, as relaxed in r²SCAN+rVV10 with no U, in fractional coordinates:
Pm; a 12.170, b 3.525, c 22.485, α 90.0, β 90.4, γ 90.0
K 1a 0.253 0.000 0.147
K 1a 0.487 0.000 0.381
Rb 1a 0.001 0.000 0.057
Rb 1a 0.980 0.000 0.398
Rb 1a 0.461 0.000 0.552
Rb 1a 0.204 0.000 0.635
Rb 1a 0.982 0.000 0.886
Rb 1a 0.479 0.000 0.899
Ca 1a 0.244 0.000 0.299
Ca 1b 0.996 0.500 0.227
Ca 1b 0.516 0.500 0.223
Ca 1a 0.754 0.000 0.145
Ca 1b 0.706 0.500 0.476
Ca 1a 0.741 0.000 0.311
Ca 1a 0.216 0.000 0.792
Ca 1b 0.938 0.500 0.722
Ca 1b 0.464 0.500 0.725
Ca 1a 0.700 0.000 0.644
Ca 1b 0.747 0.500 0.979
Ca 1a 0.717 0.000 0.811
Au 1b 0.216 0.500 0.465
Au 1b 0.474 0.500 0.056
Au 1b 0.971 0.500 0.554
Au 1b 0.251 0.500 0.981
F 1b 0.528 0.500 0.465
F 1b 0.892 0.500 0.475
F 1b 0.612 0.500 0.317
F 1b 0.872 0.500 0.133
F 1a 0.052 0.000 0.171
F 1b 0.851 0.500 0.330
F 1a 0.755 0.000 0.042
F 1b 0.406 0.500 0.137
F 1a 0.058 0.000 0.290
F 1b 0.350 0.500 0.336
F 1a 0.634 0.000 0.227
F 1b 0.204 0.500 0.237
F 1a 0.406 0.000 0.242
F 1b 0.186 0.500 0.062
F 1b 0.154 0.500 0.382
F 1a 0.856 0.000 0.231
F 1a 0.717 0.000 0.412
F 1b 0.638 0.500 0.141
F 1b 0.560 0.500 0.979
F 1b 0.925 0.500 0.972
F 1b 0.606 0.500 0.828
F 1b 0.815 0.500 0.640
F 1b 0.038 0.500 0.635
F 1b 0.846 0.500 0.817
F 1a 0.699 0.000 0.540
F 1a 0.410 0.000 0.668
F 1a 0.050 0.000 0.739
F 1b 0.122 0.500 0.831
F 1a 0.603 0.000 0.730
F 1b 0.258 0.500 0.731
F 1a 0.401 0.000 0.789
F 1b 0.280 0.500 0.546
F 1b 0.307 0.500 0.898
F 1a 0.821 0.000 0.727
F 1a 0.736 0.000 0.914
F 1b 0.584 0.500 0.631
K has 7 or 8 F at 2.50–2.88 Å; Rb has 7 or 8 F at 2.61–3.15 Å (uncounted ones from 3.23); Ca has 6 to 8 F at 2.18–2.59 Å; Au has 2 F at 1.99–2.02 Å.
By those neighbours, the K polyhedra share faces with one another and form chains; the Rb polyhedra share corners, edges and faces with one another and form chains; the Ca polyhedra share corners, edges and faces with one another and form a three-dimensional network; no two Au share an anion. All the bonds between cations and anions together form a three-dimensional network.

A calculation below may use another cell or other axes, or relax the structure again.

## Charges and bonding of KRb3Ca6Au2F18 in polymorph S23

Values are for ordering S23 (Pm) alone. It stands for 100% of this polymorph's weight at 300 K, which includes any orderings that have no DFT of their own.

Bader's analysis divides space at the surfaces across which the electron density has no gradient, so that each nucleus has a basin. The basins were found in the density of all electrons, rebuilt from the projector-augmented waves, with the weights of Yu and Trinkle in critic2. The smooth valence density was then added up in them, since a grid can't resolve the cusps at the nuclei.

The cell has 60 atoms, and these vectors in Å, which fix the axes x, y and z and all fractional coordinates: a₁ = (0.0000, -3.5246, 0.0000); a₂ = (-12.1703, 0.0000, 0.0084); a₃ = (0.1516, 0.0000, -22.4846). The density is that of r²SCAN+rVV10 in VASP at 600 eV, on a 5×2×1 mesh of k-points, and is tabulated on a grid of 54×180×324 points.

```
       N       E                     dE             d eps       ncg     rms          rms(c)
DAV:   1    -0.755800365118E+03   -0.75580E+03   -0.16606E+01  6304   0.230E+01    0.755E+01
DAV:   2    -0.755543069692E+03    0.25730E+00   -0.39139E+00  6712   0.124E+01    0.494E+01
DAV:   3    -0.755508362734E+03    0.34707E-01   -0.12453E+00  7224   0.702E+00    0.936E+00
DAV:   4    -0.755455662195E+03    0.52701E-01   -0.36612E-01  7040   0.442E+00    0.621E+00
DAV:   5    -0.755456948119E+03   -0.12859E-02   -0.84919E-02  7496   0.109E+00    0.293E+00
DAV:   6    -0.755456441661E+03    0.50646E-03   -0.20046E-02  7568   0.813E-01    0.320E+00
DAV:   7    -0.755454388414E+03    0.20532E-02   -0.53524E-03  7320   0.344E-01    0.101E+00
DAV:   8    -0.755452519567E+03    0.18688E-02   -0.39749E-03  7488   0.375E-01    0.939E-01
DAV:   9    -0.755452051873E+03    0.46769E-03   -0.16159E-03  7384   0.187E-01    0.184E-01
DAV:  10    -0.755451964752E+03    0.87121E-04   -0.51379E-04  7208   0.101E-01    0.215E-01
DAV:  11    -0.755451699792E+03    0.26496E-03   -0.37103E-04  6424   0.127E-01    0.199E-01
DAV:  12    -0.755451691304E+03    0.84878E-05   -0.24911E-04  6288   0.669E-02    0.190E-01
DAV:  13    -0.755451656165E+03    0.35138E-04   -0.23508E-05  3304   0.475E-02    0.187E-01
DAV:  14    -0.755451649663E+03    0.65026E-05   -0.69843E-05  3960   0.309E-02
   1 F= -.75545165E+03 E0= -.75545165E+03  d E =-.429347E-94
```

This is critic2's table, with the atoms in order of atomic number. Volumes are in bohr³, each of 0.14818 Å³. The last column has the valence electrons in each basin, and the columns cp, ncp and mult, which label the sites, aren't used. Nor are Pop and Lap, the sums of the whole density and its Laplacian, which the cusps spoil.

```
* Integrated atomic properties
# Integrable properties 1 to 4
# Id   cp   ncp   Name  Z   mult     Volume            Pop             Lap          electrons
  1    1    1      F    9   --   1.10365381E+02  9.88311484E+00  1.19736923E+00  7.85057469E+00
  2    2    2      F    9   --   9.37463107E+01  9.73396523E+00 -1.29591254E-01  7.71298900E+00
  3    3    3      F    9   --   1.01658375E+02  9.92973287E+00  5.81235058E-03  7.85100956E+00
  4    4    4      F    9   --   1.00670149E+02  1.00374925E+01  1.17535656E-01  7.84928938E+00
  5    5    5      F    9   --   9.87171824E+01  9.82086758E+00  2.43296501E-02  7.84263309E+00
  6    6    6      F    9   --   1.02556112E+02  1.00457549E+01 -4.42283916E-02  7.84607167E+00
  7    7    7      F    9   --   1.07956232E+02  9.87158881E+00 -8.75339529E-02  7.84219471E+00
  8    8    8      F    9   --   9.41633226E+01  9.69676894E+00 -4.84733121E-01  7.70443554E+00
  9    9    9      F    9   --   9.50192069E+01  9.85918691E+00 -4.71808526E-01  7.84200546E+00
  10   10   10     F    9   --   1.04027485E+02  1.02836790E+01 -5.45397320E-02  7.85041179E+00
  11   11   11     F    9   --   9.05555097E+01  9.86195680E+00 -1.64200184E-02  7.83769184E+00
  12   12   12     F    9   --   9.77812750E+01  9.88886315E+00 -3.10875144E-01  7.84280505E+00
  13   13   13     F    9   --   1.00044389E+02  9.86351795E+00  1.79512276E-01  7.83906569E+00
  14   14   14     F    9   --   1.00069582E+02  9.67020538E+00  1.06479855E-01  7.69636978E+00
  15   15   15     F    9   --   9.39527750E+01  9.70854617E+00  3.93010770E-02  7.69511010E+00
  16   16   16     F    9   --   9.63398994E+01  1.03484110E+01 -1.70879348E-01  7.84341319E+00
  17   17   17     F    9   --   1.02369343E+02  9.88455614E+00  6.59985969E-02  7.84266614E+00
  18   18   18     F    9   --   1.02118068E+02  9.82201480E+00 -1.13204757E-03  7.83601780E+00
  19   19   19     F    9   --   9.55619460E+01  9.77013625E+00 -1.72351690E-01  7.71903380E+00
  20   20   20     F    9   --   1.08407322E+02  9.86105632E+00  4.61560133E-01  7.85442441E+00
  21   21   21     F    9   --   1.03028277E+02  9.98535303E+00 -3.94586941E-02  7.84612146E+00
  22   22   22     F    9   --   9.98589193E+01  9.80484074E+00  4.86247404E-02  7.83353913E+00
  23   23   23     F    9   --   9.19816839E+01  9.89695375E+00 -2.15362553E-01  7.70387968E+00
  24   24   24     F    9   --   1.02669543E+02  9.89467829E+00  8.77052291E-03  7.85339274E+00
  25   25   25     F    9   --   1.07542050E+02  9.96421050E+00 -1.06820339E+00  7.84528195E+00
  26   26   26     F    9   --   9.88659245E+01  9.92313875E+00 -1.64016893E+00  7.84519257E+00
  27   27   27     F    9   --   1.01243093E+02  9.84350508E+00  6.23906489E-01  7.84012919E+00
  28   28   28     F    9   --   1.04451242E+02  9.91924099E+00 -7.45993502E-03  7.84937051E+00
  29   29   29     F    9   --   9.53229536E+01  9.78453475E+00 -1.11504119E-01  7.84246162E+00
  30   30   30     F    9   --   9.77439535E+01  9.85915403E+00 -8.41034049E-02  7.84537670E+00
  31   31   31     F    9   --   1.00374680E+02  9.85143781E+00 -2.93600630E-01  7.84480446E+00
  32   32   32     F    9   --   9.91844609E+01  9.74411411E+00  3.78696774E-01  7.69884233E+00
  33   33   33     F    9   --   1.04970162E+02  9.73956068E+00 -3.12310470E-02  7.69191280E+00
  34   34   34     F    9   --   9.02769588E+01  9.82640612E+00  3.92580097E-02  7.83718592E+00
  35   35   35     F    9   --   1.05241143E+02  9.82994749E+00 -2.53337408E-02  7.84644238E+00
  36   36   36     F    9   --   9.94422357E+01  9.89010407E+00 -1.36258370E-02  7.84840498E+00
  37   37   37     K    19  --   1.18189806E+02  1.74663408E+01  2.42152296E-01  8.11599417E+00
  38   38   38     K    19  --   1.25341375E+02  1.76135683E+01 -1.09143090E+00  8.12382232E+00
  39   39   39     Ca   20  --   8.09483193E+01  2.26940871E+01  2.36286451E-01  8.31938535E+00
  40   40   40     Ca   20  --   7.95256552E+01  1.76812648E+01  1.67168079E-01  8.30509717E+00
  41   41   41     Ca   20  --   7.85972932E+01  2.15075392E+01  2.48639487E-01  8.31816609E+00
  42   42   42     Ca   20  --   7.68197918E+01  2.05151615E+01  5.38876423E-02  8.33037551E+00
  43   43   43     Ca   20  --   7.96664242E+01  1.91514900E+01 -2.81883202E-01  8.33109100E+00
  44   44   44     Ca   20  --   7.63732738E+01  1.79137790E+01 -6.01458982E-02  8.33665823E+00
  45   45   45     Ca   20  --   8.27977894E+01  1.93296324E+01 -1.49145131E-01  8.32264719E+00
  46   46   46     Ca   20  --   7.83416344E+01  2.00452597E+01  5.39739381E-02  8.31928879E+00
  47   47   47     Ca   20  --   7.91539087E+01  1.82953885E+01  2.31609196E-02  8.30554163E+00
  48   48   48     Ca   20  --   7.65472410E+01  1.82512939E+01  1.78972473E-01  8.33075004E+00
  49   49   49     Ca   20  --   8.00707030E+01  1.78347322E+01  1.08783834E-01  8.32886378E+00
  50   50   50     Ca   20  --   7.66707314E+01  2.16262191E+01 -6.37277944E-02  8.33441551E+00
  51   51   51     Rb   37  --   1.56998787E+02  3.53194363E+01 -2.18452696E-01  8.11175553E+00
  52   52   52     Rb   37  --   1.49974524E+02  3.53881181E+01  7.20048198E-02  8.11212987E+00
  53   53   53     Rb   37  --   1.55873223E+02  6.61417011E+01  3.79579723E+00  8.11158625E+00
  54   54   54     Rb   37  --   1.52471112E+02  3.49542151E+01  2.15381799E-01  8.10642649E+00
  55   55   55     Rb   37  --   1.63649657E+02  4.17454623E+01 -1.77206845E-01  8.11519284E+00
  56   56   56     Rb   37  --   1.50319412E+02  3.85422553E+01  3.48004622E-01  8.10907562E+00
  57   57   57     Au   79  --   2.08290122E+02  7.58249494E+01 -3.62778549E-01  1.85137906E+01
  58   58   58     Au   79  --   1.85861168E+02  8.28376373E+01  1.23527292E-01  1.84474837E+01
  59   59   59     Au   79  --   1.92841145E+02  7.43539419E+01 -4.79266492E-01  1.84591581E+01
  60   60   60     Au   79  --   2.05043149E+02  8.28406060E+01 -8.06713234E-01  1.85207773E+01
------------------------------------------------------------------------------------------------
  Sum                            6.50864339E+03  1.19347268E+03  9.55457935E-13  5.20000024E+02
```

critic2 took 12.0 s, reading the grids included, with 16 threads (AMD EPYC).

The basins hold 520.000 of the cell's 520 valence electrons, and fill 964.48 of its 964.48 Å³. An atom's charge is the valence count that the calculation gives it, less the electrons N in its basin. Its radius is that of a sphere of the basin's volume.

| Site | Atoms | Fractional position | Valence | N | Charge (e) | Volume (Å³) | Radius (Å) |
| --- | --- | --- | --- | --- | --- | --- | --- |
| K1 | 1 | 0.000 0.253 0.147 | 9 | 8.116 | +0.884 | 17.51 | 1.61 |
| K2 | 1 | 0.000 0.487 0.381 | 9 | 8.124 | +0.876 | 18.57 | 1.64 |
| Rb1 | 1 | 0.000 0.001 0.057 | 9 | 8.112 | +0.888 | 23.26 | 1.77 |
| Rb2 | 1 | 0.000 0.980 0.398 | 9 | 8.112 | +0.888 | 22.22 | 1.74 |
| Rb3 | 1 | 0.000 0.461 0.552 | 9 | 8.112 | +0.888 | 23.10 | 1.77 |
| Rb4 | 1 | 0.000 0.204 0.635 | 9 | 8.106 | +0.894 | 22.59 | 1.75 |
| Rb5 | 1 | 0.000 0.982 0.886 | 9 | 8.115 | +0.885 | 24.25 | 1.80 |
| Rb6 | 1 | 0.000 0.479 0.899 | 9 | 8.109 | +0.891 | 22.27 | 1.75 |
| Ca1 | 1 | 0.000 0.244 0.299 | 10 | 8.319 | +1.681 | 12.00 | 1.42 |
| Ca2 | 1 | 0.500 0.996 0.227 | 10 | 8.305 | +1.695 | 11.78 | 1.41 |
| Ca3 | 1 | 0.500 0.516 0.223 | 10 | 8.318 | +1.682 | 11.65 | 1.41 |
| Ca4 | 1 | 0.000 0.754 0.145 | 10 | 8.330 | +1.670 | 11.38 | 1.40 |
| Ca5 | 1 | 0.500 0.706 0.476 | 10 | 8.331 | +1.669 | 11.81 | 1.41 |
| Ca6 | 1 | 0.000 0.741 0.311 | 10 | 8.337 | +1.663 | 11.32 | 1.39 |
| Ca7 | 1 | 0.000 0.216 0.792 | 10 | 8.323 | +1.677 | 12.27 | 1.43 |
| Ca8 | 1 | 0.500 0.938 0.722 | 10 | 8.319 | +1.681 | 11.61 | 1.40 |
| Ca9 | 1 | 0.500 0.464 0.725 | 10 | 8.306 | +1.694 | 11.73 | 1.41 |
| Ca10 | 1 | 0.000 0.700 0.644 | 10 | 8.331 | +1.669 | 11.34 | 1.39 |
| Ca11 | 1 | 0.500 0.747 0.980 | 10 | 8.329 | +1.671 | 11.87 | 1.41 |
| Ca12 | 1 | 0.000 0.717 0.811 | 10 | 8.334 | +1.666 | 11.36 | 1.39 |
| Au1 | 1 | 0.500 0.216 0.465 | 19 | 18.514 | +0.486 | 30.87 | 1.95 |
| Au2 | 1 | 0.500 0.474 0.056 | 19 | 18.448 | +0.552 | 27.54 | 1.87 |
| Au3 | 1 | 0.500 0.971 0.554 | 19 | 18.459 | +0.541 | 28.58 | 1.90 |
| Au4 | 1 | 0.500 0.251 0.981 | 19 | 18.521 | +0.479 | 30.38 | 1.94 |
| F1 | 1 | 0.500 0.528 0.465 | 7 | 7.851 | -0.851 | 16.35 | 1.57 |
| F2 | 1 | 0.500 0.892 0.475 | 7 | 7.713 | -0.713 | 13.89 | 1.49 |
| F3 | 1 | 0.500 0.612 0.317 | 7 | 7.851 | -0.851 | 15.06 | 1.53 |
| F4 | 1 | 0.500 0.872 0.133 | 7 | 7.849 | -0.849 | 14.92 | 1.53 |
| F5 | 1 | 0.000 0.052 0.171 | 7 | 7.843 | -0.843 | 14.63 | 1.52 |
| F6 | 1 | 0.500 0.851 0.330 | 7 | 7.846 | -0.846 | 15.20 | 1.54 |
| F7 | 1 | 0.000 0.755 0.042 | 7 | 7.842 | -0.842 | 16.00 | 1.56 |
| F8 | 1 | 0.500 0.406 0.137 | 7 | 7.704 | -0.704 | 13.95 | 1.49 |
| F9 | 1 | 0.000 0.058 0.290 | 7 | 7.842 | -0.842 | 14.08 | 1.50 |
| F10 | 1 | 0.500 0.350 0.336 | 7 | 7.850 | -0.850 | 15.42 | 1.54 |
| F11 | 1 | 0.000 0.634 0.227 | 7 | 7.838 | -0.838 | 13.42 | 1.47 |
| F12 | 1 | 0.500 0.204 0.237 | 7 | 7.843 | -0.843 | 14.49 | 1.51 |
| F13 | 1 | 0.000 0.406 0.242 | 7 | 7.839 | -0.839 | 14.82 | 1.52 |
| F14 | 1 | 0.500 0.186 0.062 | 7 | 7.696 | -0.696 | 14.83 | 1.52 |
| F15 | 1 | 0.500 0.154 0.382 | 7 | 7.695 | -0.695 | 13.92 | 1.49 |
| F16 | 1 | 0.000 0.856 0.231 | 7 | 7.843 | -0.843 | 14.28 | 1.50 |
| F17 | 1 | 0.000 0.717 0.412 | 7 | 7.843 | -0.843 | 15.17 | 1.54 |
| F18 | 1 | 0.500 0.638 0.141 | 7 | 7.836 | -0.836 | 15.13 | 1.53 |
| F19 | 1 | 0.500 0.560 0.979 | 7 | 7.719 | -0.719 | 14.16 | 1.50 |
| F20 | 1 | 0.500 0.925 0.972 | 7 | 7.854 | -0.854 | 16.06 | 1.57 |
| F21 | 1 | 0.500 0.606 0.828 | 7 | 7.846 | -0.846 | 15.27 | 1.54 |
| F22 | 1 | 0.500 0.815 0.640 | 7 | 7.833 | -0.833 | 14.80 | 1.52 |
| F23 | 1 | 0.500 0.038 0.635 | 7 | 7.704 | -0.704 | 13.63 | 1.48 |
| F24 | 1 | 0.500 0.846 0.817 | 7 | 7.853 | -0.853 | 15.21 | 1.54 |
| F25 | 1 | 0.000 0.699 0.540 | 7 | 7.845 | -0.845 | 15.94 | 1.56 |
| F26 | 1 | 0.000 0.410 0.668 | 7 | 7.845 | -0.845 | 14.65 | 1.52 |
| F27 | 1 | 0.000 0.050 0.739 | 7 | 7.840 | -0.840 | 15.00 | 1.53 |
| F28 | 1 | 0.500 0.122 0.831 | 7 | 7.849 | -0.849 | 15.48 | 1.55 |
| F29 | 1 | 0.000 0.603 0.730 | 7 | 7.843 | -0.843 | 14.13 | 1.50 |
| F30 | 1 | 0.500 0.258 0.731 | 7 | 7.845 | -0.845 | 14.48 | 1.51 |
| F31 | 1 | 0.000 0.401 0.789 | 7 | 7.845 | -0.845 | 14.87 | 1.53 |
| F32 | 1 | 0.500 0.280 0.546 | 7 | 7.699 | -0.699 | 14.70 | 1.52 |
| F33 | 1 | 0.500 0.307 0.898 | 7 | 7.692 | -0.692 | 15.55 | 1.55 |
| F34 | 1 | 0.000 0.821 0.727 | 7 | 7.837 | -0.837 | 13.38 | 1.47 |
| F35 | 1 | 0.000 0.736 0.914 | 7 | 7.846 | -0.846 | 15.60 | 1.55 |
| F36 | 1 | 0.500 0.584 0.631 | 7 | 7.848 | -0.848 | 14.74 | 1.52 |

For an error bar the charges were found again in r²SCAN with lighter settings: 500 eV, a 3×1×1 mesh, a grid of 48×144×270 points and no rVV10.

```
* Integrated atomic properties
# Integrable properties 1 to 4
# Id   cp   ncp   Name  Z   mult     Volume            Pop             Lap          electrons
  1    1    1      F    9   --   1.10057626E+02  9.84670274E+00  1.31286049E-01  7.84988648E+00
  2    2    2      F    9   --   9.31406564E+01  9.62063189E+00 -2.70171143E-01  7.70999379E+00
  3    3    3      F    9   --   1.01638084E+02  9.87272515E+00  2.47023753E-02  7.85085251E+00
  4    4    4      F    9   --   1.00533164E+02  9.83958872E+00  5.71391196E-02  7.84892459E+00
  5    5    5      F    9   --   9.84844990E+01  9.82298111E+00 -7.82199151E-02  7.84351260E+00
  6    6    6      F    9   --   1.02476732E+02  9.82550077E+00 -1.21154445E-01  7.84579951E+00
  7    7    7      F    9   --   1.07949432E+02  9.81420324E+00  1.28859217E-01  7.84269173E+00
  8    8    8      F    9   --   9.35318160E+01  9.67320665E+00  5.94967639E-01  7.70180487E+00
  9    9    9      F    9   --   9.46912137E+01  9.78481673E+00 -6.18484382E-01  7.84175084E+00
  10   10   10     F    9   --   1.03748048E+02  9.81052774E+00  4.39091514E-02  7.85031659E+00
  11   11   11     F    9   --   9.04384834E+01  9.75357346E+00 -1.12734944E-01  7.83758970E+00
  12   12   12     F    9   --   9.77253931E+01  9.89322464E+00 -3.06076960E-02  7.84336781E+00
  13   13   13     F    9   --   9.97134958E+01  9.73646686E+00  3.34562531E-01  7.83907462E+00
  14   14   14     F    9   --   9.95552299E+01  9.91173185E+00 -7.89924774E-02  7.69340104E+00
  15   15   15     F    9   --   9.33556852E+01  1.00012493E+01 -5.24471673E-01  7.69093019E+00
  16   16   16     F    9   --   9.58407654E+01  9.78903754E+00 -8.81405139E-02  7.84202384E+00
  17   17   17     F    9   --   1.02116223E+02  9.82991250E+00  4.54885699E-01  7.84247579E+00
  18   18   18     F    9   --   1.01792573E+02  1.02652517E+01 -4.19942064E-01  7.83500456E+00
  19   19   19     F    9   --   9.47498079E+01  9.62202838E+00 -1.70792265E-01  7.71586398E+00
  20   20   20     F    9   --   1.08183106E+02  9.81201952E+00 -7.10854294E-01  7.85319459E+00
  21   21   21     F    9   --   1.03054183E+02  9.75949021E+00 -2.17848375E-02  7.84669188E+00
  22   22   22     F    9   --   9.95669456E+01  9.82598851E+00  8.27117109E-02  7.83283876E+00
  23   23   23     F    9   --   9.13588532E+01  9.56261822E+00 -1.08860447E-01  7.70045541E+00
  24   24   24     F    9   --   1.02697790E+02  9.80000986E+00  2.39445375E-01  7.85328396E+00
  25   25   25     F    9   --   1.07457516E+02  9.78316881E+00  7.54791132E-01  7.84555811E+00
  26   26   26     F    9   --   9.86964359E+01  1.00535856E+01 -5.20361087E-01  7.84648401E+00
  27   27   27     F    9   --   1.00942577E+02  9.82330956E+00  4.57189698E-02  7.83973960E+00
  28   28   28     F    9   --   1.04181068E+02  9.71842264E+00 -3.70409477E-02  7.84904889E+00
  29   29   29     F    9   --   9.48215018E+01  9.97847915E+00 -1.08198277E-01  7.84197454E+00
  30   30   30     F    9   --   9.75607670E+01  9.78280365E+00 -2.96080774E-01  7.84511027E+00
  31   31   31     F    9   --   9.99472383E+01  9.98040272E+00 -9.41249738E-01  7.84418120E+00
  32   32   32     F    9   --   9.86033988E+01  9.60759818E+00  4.21364862E-01  7.69529767E+00
  33   33   33     F    9   --   1.04696596E+02  9.66142506E+00  4.21176428E-01  7.68980315E+00
  34   34   34     F    9   --   9.01821215E+01  9.82873774E+00 -1.60302780E-01  7.83700620E+00
  35   35   35     F    9   --   1.04913137E+02  1.02555177E+01  6.88608754E-01  7.84603982E+00
  36   36   36     F    9   --   9.94130649E+01  9.99990675E+00 -2.66568526E-02  7.84886664E+00
  37   37   37     K    19  --   1.18944214E+02  1.72127652E+01  5.42896006E-01  8.11999789E+00
  38   38   38     K    19  --   1.25594489E+02  2.31912137E+01 -4.02746934E-01  8.12518456E+00
  39   39   39     Ca   20  --   8.14779716E+01  1.99582341E+01  4.64182461E-01  8.32093737E+00
  40   40   40     Ca   20  --   8.05024337E+01  1.74766011E+01  2.46210452E-01  8.30967445E+00
  41   41   41     Ca   20  --   7.89092063E+01  1.89690600E+01 -1.16844187E-01  8.31796520E+00
  42   42   42     Ca   20  --   7.72247343E+01  1.82302234E+01  4.59653694E-02  8.33029193E+00
  43   43   43     Ca   20  --   8.00785055E+01  1.74833776E+01  2.13096913E-01  8.32985795E+00
  44   44   44     Ca   20  --   7.67605238E+01  1.84188553E+01 -1.29357449E-02  8.33677000E+00
  45   45   45     Ca   20  --   8.30745815E+01  2.29165020E+01  9.89083737E-01  8.32200020E+00
  46   46   46     Ca   20  --   7.86064472E+01  3.07771308E+01 -3.21428210E-01  8.31885380E+00
  47   47   47     Ca   20  --   8.01289214E+01  2.05117689E+01  5.90364048E-01  8.31012251E+00
  48   48   48     Ca   20  --   7.69530161E+01  2.05157635E+01 -5.53922937E-01  8.33093334E+00
  49   49   49     Ca   20  --   8.05344445E+01  1.72349829E+01 -2.98508015E-01  8.32819425E+00
  50   50   50     Ca   20  --   7.70579798E+01  2.16106931E+01 -3.81064413E-01  8.33442100E+00
  51   51   51     Rb   37  --   1.57180742E+02  3.46295551E+01  8.73521942E-02  8.11328217E+00
  52   52   52     Rb   37  --   1.50621264E+02  3.47499062E+01  2.61889049E-01  8.11345166E+00
  53   53   53     Rb   37  --   1.56205272E+02  3.54475030E+01  2.98498647E-01  8.11439082E+00
  54   54   54     Rb   37  --   1.53282246E+02  3.44737575E+01  2.89592213E-01  8.10969250E+00
  55   55   55     Rb   37  --   1.63897557E+02  3.45194781E+01  5.91554181E-02  8.11586153E+00
  56   56   56     Rb   37  --   1.51082760E+02  3.57679393E+01  2.33185884E-01  8.11127750E+00
  57   57   57     Au   79  --   2.08437368E+02  7.50042179E+01 -4.36101182E-01  1.85139669E+01
  58   58   58     Au   79  --   1.86197242E+02  9.01991342E+01 -6.52747917E-01  1.84500124E+01
  59   59   59     Au   79  --   1.93005839E+02  7.31858614E+01 -1.87019527E-01  1.84602483E+01
  60   60   60     Au   79  --   2.05070404E+02  9.05922390E+01  6.28192144E-02  1.85218006E+01
------------------------------------------------------------------------------------------------
  Sum                            6.50864339E+03  1.17702361E+03 -2.78254780E-11  5.20000029E+02
```

critic2 took 4.2 s, reading the grids included, with 16 threads (AMD EPYC).

Then they were found with those settings in the hybrid HSE06.

```
       N       E                     dE             d eps       ncg     rms          rms(c)
DAV:   1    -0.435627198938E+03   -0.43563E+03   -0.66969E+00  1552   0.134E+01    0.138E+01
DAV:   2    -0.435734462235E+03   -0.10726E+00   -0.69533E-01  2008   0.403E+00    0.125E+01
DAV:   3    -0.435733583360E+03    0.87888E-03   -0.71482E-02  1904   0.105E+00    0.997E+00
DAV:   4    -0.435728564241E+03    0.50191E-02   -0.23325E-02  1280   0.478E-01    0.755E+00
DAV:   5    -0.435726734433E+03    0.18298E-02   -0.10245E-02   776   0.368E-01    0.591E+00
DAV:   6    -0.435726123507E+03    0.61093E-03   -0.87692E-03   952   0.392E-01    0.445E+00
DAV:   7    -0.435725867895E+03    0.25561E-03   -0.36555E-03   776   0.340E-01    0.344E+00
DAV:   8    -0.435725687861E+03    0.18003E-03   -0.22148E-03   736   0.292E-01    0.265E+00
DAV:   9    -0.435725563238E+03    0.12462E-03   -0.12694E-03   600   0.274E-01    0.198E+00
DAV:  10    -0.435725509369E+03    0.53869E-04   -0.11001E-03   592   0.243E-01    0.149E+00
DAV:  11    -0.435725493217E+03    0.16152E-04   -0.86845E-04   592   0.231E-01    0.113E+00
DAV:  12    -0.435725500150E+03   -0.69334E-05   -0.75028E-04   608   0.199E-01    0.835E-01
DAV:  13    -0.435725514236E+03   -0.14085E-04   -0.58857E-04   616   0.191E-01    0.624E-01
DAV:  14    -0.435725531239E+03   -0.17004E-04   -0.48269E-04   592   0.161E-01
   1 F= -.43572553E+03 E0= -.43572553E+03  d E =-.302324E-20
```

```
* Integrated atomic properties
# Integrable properties 1 to 4
# Id   cp   ncp   Name  Z   mult     Volume            Pop             Lap          electrons
  1    1    1      F    9   --   1.10234188E+02  9.85613725E+00  6.70050877E-02  7.85901670E+00
  2    2    2      F    9   --   9.35997701E+01  9.63452696E+00 -3.14944651E-01  7.72542891E+00
  3    3    3      F    9   --   1.01756944E+02  9.88118888E+00  2.28040742E-02  7.85899961E+00
  4    4    4      F    9   --   1.00647496E+02  9.84883053E+00  7.71163842E-02  7.85729057E+00
  5    5    5      F    9   --   9.85431975E+01  9.83272873E+00 -7.72003876E-02  7.85074763E+00
  6    6    6      F    9   --   1.02597391E+02  9.83495199E+00 -1.18590439E-01  7.85529770E+00
  7    7    7      F    9   --   1.08254360E+02  9.82341273E+00  9.88985514E-02  7.85268928E+00
  8    8    8      F    9   --   9.39931063E+01  9.68802338E+00  5.24206908E-01  7.71636952E+00
  9    9    9      F    9   --   9.47331978E+01  9.79439387E+00 -6.38138572E-01  7.84998555E+00
  10   10   10     F    9   --   1.03890311E+02  9.82027731E+00  4.15275947E-02  7.85942633E+00
  11   11   11     F    9   --   9.05656265E+01  9.76283257E+00 -1.09402371E-01  7.84661464E+00
  12   12   12     F    9   --   9.78144596E+01  9.90310073E+00 -2.84847926E-02  7.85080972E+00
  13   13   13     F    9   --   9.97959652E+01  9.74613276E+00  3.17387375E-01  7.84726727E+00
  14   14   14     F    9   --   1.00017295E+02  9.92660006E+00 -4.21359221E-02  7.70798646E+00
  15   15   15     F    9   --   9.37962970E+01  1.00162123E+01 -4.67717759E-01  7.70691796E+00
  16   16   16     F    9   --   9.60410179E+01  9.79852121E+00 -7.53726461E-02  7.85066401E+00
  17   17   17     F    9   --   1.02261034E+02  9.83862093E+00  4.34833888E-01  7.85161700E+00
  18   18   18     F    9   --   1.02146647E+02  1.02767438E+01 -4.62037807E-01  7.84693858E+00
  19   19   19     F    9   --   9.51956025E+01  9.63593203E+00 -1.78559897E-01  7.73040091E+00
  20   20   20     F    9   --   1.08333074E+02  9.82112519E+00 -5.20919265E-01  7.86252622E+00
  21   21   21     F    9   --   1.03169132E+02  9.76909294E+00 -2.98232044E-03  7.85536444E+00
  22   22   22     F    9   --   9.98962175E+01  9.83770516E+00  9.32995395E-02  7.84475904E+00
  23   23   23     F    9   --   9.18303849E+01  9.57766434E+00 -1.07577870E-01  7.71631444E+00
  24   24   24     F    9   --   1.02827102E+02  9.80852096E+00  2.03616034E-01  7.86157073E+00
  25   25   25     F    9   --   1.07768161E+02  9.79244664E+00  7.31006693E-01  7.85512573E+00
  26   26   26     F    9   --   9.87476680E+01  1.00631727E+01 -5.15823432E-01  7.85364221E+00
  27   27   27     F    9   --   1.01054477E+02  9.83277825E+00  8.58931895E-02  7.84877499E+00
  28   28   28     F    9   --   1.04250199E+02  9.72762150E+00 -3.13584211E-02  7.85805958E+00
  29   29   29     F    9   --   9.50064479E+01  9.98803198E+00 -1.01287458E-01  7.84987269E+00
  30   30   30     F    9   --   9.76580681E+01  9.79238097E+00 -3.01887366E-01  7.85298097E+00
  31   31   31     F    9   --   1.00002321E+02  9.98984541E+00 -1.01052913E+00  7.85204160E+00
  32   32   32     F    9   --   9.91178996E+01  9.62272982E+00  3.55280987E-01  7.71106043E+00
  33   33   33     F    9   --   1.05230633E+02  9.67676252E+00  3.99125188E-01  7.70540744E+00
  34   34   34     F    9   --   9.03128794E+01  9.83803883E+00 -1.50542051E-01  7.84594022E+00
  35   35   35     F    9   --   1.05081440E+02  1.02640929E+01  6.40028802E-01  7.85519069E+00
  36   36   36     F    9   --   9.94984866E+01  1.00091093E+01 -1.68194848E-02  7.85640258E+00
  37   37   37     K    19  --   1.18769520E+02  1.72069429E+01  4.84262911E-01  8.11197294E+00
  38   38   38     K    19  --   1.25795435E+02  2.31854631E+01 -3.96085012E-01  8.11906645E+00
  39   39   39     Ca   20  --   8.11974991E+01  1.99390911E+01  4.66150488E-01  8.30100347E+00
  40   40   40     Ca   20  --   8.01970487E+01  1.74584969E+01  2.32165826E-01  8.29048244E+00
  41   41   41     Ca   20  --   7.85826070E+01  1.89507715E+01 -7.50797263E-02  8.29965881E+00
  42   42   42     Ca   20  --   7.68733538E+01  1.82112011E+01  6.20451829E-02  8.31182022E+00
  43   43   43     Ca   20  --   7.97277127E+01  1.74637977E+01  2.06361271E-01  8.31129631E+00
  44   44   44     Ca   20  --   7.64199666E+01  1.83991006E+01 -9.79063098E-03  8.31753093E+00
  45   45   45     Ca   20  --   8.27994424E+01  2.28975396E+01  1.07304154E+00  8.30252981E+00
  46   46   46     Ca   20  --   7.82837917E+01  3.07593841E+01 -2.96929388E-01  8.30068737E+00
  47   47   47     Ca   20  --   7.98136636E+01  2.04940300E+01  5.39615876E-01  8.29079685E+00
  48   48   48     Ca   20  --   7.66046331E+01  2.04971090E+01 -5.42905711E-01  8.31202560E+00
  49   49   49     Ca   20  --   8.01747257E+01  1.72153486E+01 -2.94718089E-01  8.30980296E+00
  50   50   50     Ca   20  --   7.67084424E+01  2.15914816E+01 -3.56607674E-01  8.31501659E+00
  51   51   51     Rb   37  --   1.57193560E+02  3.46234351E+01  4.39279725E-02  8.10630618E+00
  52   52   52     Rb   37  --   1.50711707E+02  3.47433114E+01  2.64581056E-01  8.10940686E+00
  53   53   53     Rb   37  --   1.56200249E+02  3.54414316E+01  2.86212488E-01  8.10704845E+00
  54   54   54     Rb   37  --   1.53258673E+02  3.44678654E+01  2.59011941E-01  8.10327797E+00
  55   55   55     Rb   37  --   1.64200825E+02  3.45128648E+01  3.91943305E-02  8.11040270E+00
  56   56   56     Rb   37  --   1.51061268E+02  3.57615161E+01  2.08921445E-01  8.10563873E+00
  57   57   57     Au   79  --   2.07330329E+02  7.49758402E+01 -3.59324392E-01  1.84904156E+01
  58   58   58     Au   79  --   1.85125165E+02  9.01732723E+01 -5.27635100E-01  1.84276065E+01
  59   59   59     Au   79  --   1.91921200E+02  7.31594353E+01 -6.51155660E-02  1.84386764E+01
  60   60   60     Au   79  --   2.03894710E+02  9.05645995E+01 -1.30603050E-01  1.84976910E+01
  61    --   --    ??   --  --   1.29366682E-01  3.64527589E-04  6.95837581E-02  3.65149325E-04
------------------------------------------------------------------------------------------------
  Sum                            6.50864339E+03  1.17702398E+03 -2.41203446E-11  5.20000029E+02
```

The error bar is the root of the sum of the squares of the two changes in each element's mean. It covers the settings and the choice between these two functionals, and not the choice of how to divide space.

| Element | First run (e) | Lighter settings (e) | HSE06 (e) | ± |
| --- | --- | --- | --- | --- |
| Rb | +0.889 | +0.887 | +0.893 | 0.006 |
| K | +0.880 | +0.877 | +0.884 | 0.008 |
| Ca | +1.676 | +1.676 | +1.695 | 0.019 |
| Au | +0.515 | +0.514 | +0.536 | 0.023 |
| F | -0.813 | -0.812 | -0.822 | 0.010 |

Hirshfeld's rule divides space otherwise. It shares the density at each point among the atoms in proportion to their free, neutral densities, and usually gives smaller charges. Here it was applied to the smooth valence density of the first run.

```
* Integrated atomic properties
# Integrable properties 1 to 4
# Id   cp   ncp   Name  Z   mult     Volume            Pop             Lap          electrons
  1    1    1      F    9   --   6.78994999E+01  9.36697973E+00 -2.10728992E+00  7.33450514E+00
  2    2    2      F    9   --   6.16370361E+01  9.23666143E+00 -2.11359447E+00  7.21448669E+00
  3    3    3      F    9   --   6.06155855E+01  9.31836423E+00 -2.51598852E+00  7.24015888E+00
  4    4    4      F    9   --   6.09698037E+01  9.43657365E+00 -2.47943764E+00  7.24873312E+00
  5    5    5      F    9   --   6.12755609E+01  9.26718384E+00 -2.31107170E+00  7.28904225E+00
  6    6    6      F    9   --   6.16620052E+01  9.45816692E+00 -2.42904805E+00  7.25874613E+00
  7    7    7      F    9   --   6.19255508E+01  9.26634667E+00 -2.49157709E+00  7.23736505E+00
  8    8    8      F    9   --   6.18375145E+01  9.20725613E+00 -2.07005419E+00  7.21396510E+00
  9    9    9      F    9   --   5.92737739E+01  9.27226100E+00 -2.45370421E+00  7.25533101E+00
  10   10   10     F    9   --   6.42866837E+01  9.73074265E+00 -2.26315986E+00  7.29782940E+00
  11   11   11     F    9   --   5.43645078E+01  9.23438396E+00 -2.64090394E+00  7.21060029E+00
  12   12   12     F    9   --   6.02850525E+01  9.28764909E+00 -2.48574167E+00  7.24203438E+00
  13   13   13     F    9   --   5.99123226E+01  9.25807948E+00 -2.50672302E+00  7.23406151E+00
  14   14   14     F    9   --   6.79021740E+01  9.22407271E+00 -1.87095359E+00  7.24908116E+00
  15   15   15     F    9   --   6.17368055E+01  9.20472540E+00 -2.12854035E+00  7.19016466E+00
  16   16   16     F    9   --   5.68157242E+01  9.71464080E+00 -2.66215454E+00  7.21014883E+00
  17   17   17     F    9   --   6.02768043E+01  9.26841548E+00 -2.55043172E+00  7.22701628E+00
  18   18   18     F    9   --   6.00982738E+01  9.24004920E+00 -2.39145984E+00  7.25439608E+00
  19   19   19     F    9   --   6.21329963E+01  9.27273780E+00 -2.11086103E+00  7.22052435E+00
  20   20   20     F    9   --   6.70884710E+01  9.34699879E+00 -2.11769109E+00  7.34025110E+00
  21   21   21     F    9   --   6.17916528E+01  9.39610982E+00 -2.42781815E+00  7.25715040E+00
  22   22   22     F    9   --   5.92851626E+01  9.22387160E+00 -2.39881040E+00  7.25289090E+00
  23   23   23     F    9   --   6.08637512E+01  9.40762251E+00 -2.10121623E+00  7.21331939E+00
  24   24   24     F    9   --   6.09446867E+01  9.28619713E+00 -2.50380633E+00  7.24533102E+00
  25   25   25     F    9   --   6.19380238E+01  9.35795998E+00 -2.49341028E+00  7.23941867E+00
  26   26   26     F    9   --   6.12806883E+01  9.36814871E+00 -2.32464412E+00  7.29020616E+00
  27   27   27     F    9   --   6.02861401E+01  9.23956080E+00 -2.50017362E+00  7.23660849E+00
  28   28   28     F    9   --   6.41460955E+01  9.36707364E+00 -2.27082025E+00  7.29739021E+00
  29   29   29     F    9   --   5.64757782E+01  9.15122078E+00 -2.63621741E+00  7.20963895E+00
  30   30   30     F    9   --   6.01376793E+01  9.25947870E+00 -2.48605204E+00  7.24607250E+00
  31   31   31     F    9   --   6.03934460E+01  9.25915093E+00 -2.46125557E+00  7.25278386E+00
  32   32   32     F    9   --   6.75497654E+01  9.29867994E+00 -1.88457963E+00  7.25205237E+00
  33   33   33     F    9   --   6.64174213E+01  9.26982158E+00 -1.96348609E+00  7.22091248E+00
  34   34   34     F    9   --   5.43391838E+01  9.20020231E+00 -2.63486949E+00  7.21145817E+00
  35   35   35     F    9   --   6.11694350E+01  9.21354933E+00 -2.53714873E+00  7.23053202E+00
  36   36   36     F    9   --   6.06094183E+01  9.29079108E+00 -2.47369473E+00  7.24941556E+00
  37   37   37     K    19  --   1.66723735E+02  1.80595221E+01  2.52647754E+00  8.70651627E+00
  38   38   38     K    19  --   1.69761631E+02  1.81431984E+01  2.19425430E+00  8.65222927E+00
  39   39   39     Ca   20  --   1.69161673E+02  2.39885297E+01  5.27509009E+00  9.61171624E+00
  40   40   40     Ca   20  --   1.61852739E+02  1.89643856E+01  5.30765338E+00  9.58637168E+00
  41   41   41     Ca   20  --   1.66564395E+02  2.27685315E+01  5.19412914E+00  9.57772596E+00
  42   42   42     Ca   20  --   1.65486497E+02  2.17879893E+01  5.16921759E+00  9.60115985E+00
  43   43   43     Ca   20  --   1.77051327E+02  2.04169000E+01  5.07772881E+00  9.59370954E+00
  44   44   44     Ca   20  --   1.58631367E+02  1.91754106E+01  5.16928455E+00  9.59614157E+00
  45   45   45     Ca   20  --   1.76874642E+02  2.05972489E+01  5.10832227E+00  9.58686040E+00
  46   46   46     Ca   20  --   1.66473461E+02  2.13092468E+01  5.19291518E+00  9.58098936E+00
  47   47   47     Ca   20  --   1.61799065E+02  1.95795354E+01  5.27398755E+00  9.58749654E+00
  48   48   48     Ca   20  --   1.63893887E+02  1.95281879E+01  5.19751920E+00  9.60547567E+00
  49   49   49     Ca   20  --   1.79654967E+02  1.90973313E+01  5.05637351E+00  9.58822369E+00
  50   50   50     Ca   20  --   1.60130366E+02  2.28893800E+01  5.09389005E+00  9.59474676E+00
  51   51   51     Rb   37  --   2.02953280E+02  3.58507026E+01  2.36264102E+00  8.64507886E+00
  52   52   52     Rb   37  --   1.95524844E+02  3.59700215E+01  2.58853289E+00  8.69460502E+00
  53   53   53     Rb   37  --   2.00780202E+02  6.66691407E+01  2.36124389E+00  8.64110560E+00
  54   54   54     Rb   37  --   2.00137903E+02  3.55280739E+01  2.55910198E+00  8.68076936E+00
  55   55   55     Rb   37  --   2.06097456E+02  4.22404958E+01  2.18919030E+00  8.61280128E+00
  56   56   56     Rb   37  --   1.97179936E+02  3.91216045E+01  2.59470351E+00  8.68906680E+00
  57   57   57     Au   79  --   1.92909854E+02  7.59815588E+01  7.26528718E-01  1.86767264E+01
  58   58   58     Au   79  --   1.81925790E+02  8.30422135E+01  9.12772123E-01  1.86577634E+01
  59   59   59     Au   79  --   1.85407160E+02  7.45460230E+01  8.77625366E-01  1.86573213E+01
  60   60   60     Au   79  --   1.92042740E+02  8.30157156E+01  7.89206553E-01  1.87018007E+01
------------------------------------------------------------------------------------------------
  Sum                            6.50864339E+03  1.19347268E+03  1.44937728E-10  5.20000024E+02
```

critic2 took 27.0 s, reading the grids included, with 16 threads (AMD EPYC).

| Element | Valence | Mean N | Hirshfeld charge (e) | Bader charge (e) |
| --- | --- | --- | --- | --- |
| Rb | 9 | 8.661 | +0.339 | +0.889 |
| K | 9 | 8.679 | +0.321 | +0.880 |
| Ca | 10 | 9.593 | +0.407 | +1.676 |
| Au | 19 | 18.673 | +0.327 | +0.515 |
| F | 7 | 7.246 | -0.246 | -0.813 |

The nominal charges are oxidation states that were assumed with the composition, and not calculated, so they need not be this structure's. Against them the mean Bader charges are Rb +0.89 for +1 (89%), K +0.88 for +1 (88%), Ca +1.68 for +2 (84%), Au +0.51 for +1 (51%) and F -0.81 for -1 (81%).

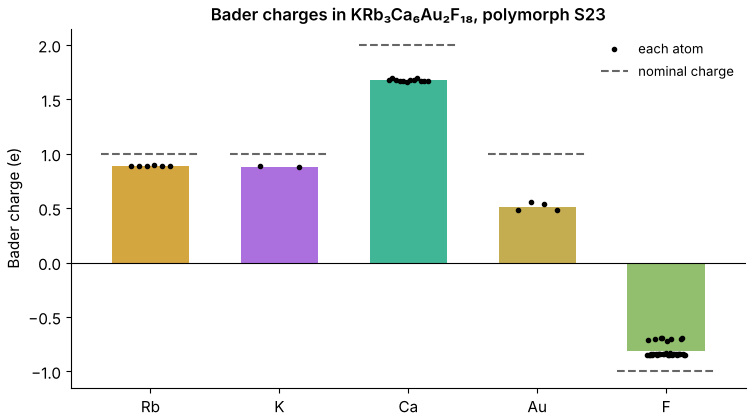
The Bader charge of each atom (dots) and each element's mean (bars), with the assumed nominal charges (dashed).

Neighbours are pairs with no third atom in the sphere that they span, and within 1.2 times either atom's nearest distance, with each distance scaled by the two covalent radii. A contact with under a fifth of the density of the densest one between the same elements is left out, as is one whose line dips twice. Along each pair's straight line the density of all electrons was interpolated, and its least value found. That lies close to the bond critical point of an unbent bond. It is low where closed shells touch, and higher where electrons are shared. Its place divides the distance into two radii.

| Pair | Distance (Å) | In the cell | Least density (e/Å³) | First radius (Å) | Second radius (Å) |
| --- | --- | --- | --- | --- | --- |
| Au1–F32 | 1.993 | 1 | 0.778 | 1.06 | 0.94 |
| Au4–F33 | 1.997 | 1 | 0.774 | 1.06 | 0.94 |
| Au1–F15 | 1.999 | 1 | 0.768 | 1.06 | 0.94 |
| Au3–F23 | 2.003 | 1 | 0.754 | 1.06 | 0.94 |
| Au4–F14 | 2.004 | 1 | 0.757 | 1.06 | 0.94 |
| Au3–F2 | 2.006 | 1 | 0.745 | 1.06 | 0.94 |
| Au2–F8 | 2.018 | 1 | 0.729 | 1.07 | 0.95 |
| Au2–F19 | 2.022 | 1 | 0.716 | 1.07 | 0.95 |
| Ca5–F1 | 2.179 | 1 | 0.359 | 1.11 | 1.07 |
| Ca11–F20 | 2.179 | 1 | 0.358 | 1.11 | 1.07 |
| Ca7–F31 | 2.246 | 1 | 0.299 | 1.15 | 1.10 |
| Ca12–F21 | 2.250 | 2 | 0.296 | 1.15 | 1.10 |
| Ca10–F22 | 2.252 | 2 | 0.292 | 1.15 | 1.10 |
| Ca6–F6 | 2.254 | 2 | 0.293 | 1.15 | 1.10 |
| Ca11–F7 | 2.257 | 2 | 0.288 | 1.15 | 1.11 |
| Ca3–F13 | 2.258 | 2 | 0.289 | 1.15 | 1.11 |
| Ca8–F27 | 2.261 | 2 | 0.286 | 1.15 | 1.11 |
| Ca4–F18 | 2.264 | 2 | 0.284 | 1.15 | 1.11 |
| Ca5–F2 | 2.264 | 1 | 0.277 | 1.15 | 1.11 |
| Ca8–F34 | 2.267 | 2 | 0.279 | 1.16 | 1.11 |
| Ca6–F11 | 2.268 | 1 | 0.276 | 1.16 | 1.11 |
| Ca11–F19 | 2.268 | 1 | 0.275 | 1.16 | 1.11 |
| Ca5–F25 | 2.269 | 2 | 0.280 | 1.16 | 1.11 |
| Ca1–F9 | 2.271 | 1 | 0.281 | 1.16 | 1.11 |
| Ca6–F16 | 2.271 | 1 | 0.278 | 1.16 | 1.11 |
| Ca5–F17 | 2.275 | 2 | 0.275 | 1.16 | 1.11 |
| Ca3–F11 | 2.276 | 2 | 0.272 | 1.16 | 1.12 |
| Ca10–F36 | 2.276 | 2 | 0.278 | 1.16 | 1.12 |
| Ca2–F5 | 2.277 | 2 | 0.275 | 1.16 | 1.12 |
| Ca9–F26 | 2.282 | 2 | 0.272 | 1.16 | 1.12 |
| Ca12–F29 | 2.282 | 1 | 0.270 | 1.16 | 1.12 |
| Ca12–F34 | 2.282 | 1 | 0.265 | 1.16 | 1.12 |
| Ca7–F28 | 2.283 | 2 | 0.274 | 1.16 | 1.12 |
| Ca4–F4 | 2.286 | 2 | 0.271 | 1.17 | 1.12 |
| Ca10–F29 | 2.289 | 1 | 0.265 | 1.17 | 1.12 |
| Ca7–F30 | 2.292 | 2 | 0.267 | 1.17 | 1.12 |
| Ca4–F16 | 2.294 | 1 | 0.261 | 1.17 | 1.12 |
| Ca11–F35 | 2.296 | 2 | 0.261 | 1.17 | 1.13 |
| Ca1–F12 | 2.297 | 2 | 0.263 | 1.17 | 1.13 |
| Ca6–F17 | 2.313 | 1 | 0.246 | 1.18 | 1.13 |
| Ca4–F7 | 2.314 | 1 | 0.243 | 1.18 | 1.13 |
| Ca8–F23 | 2.316 | 1 | 0.237 | 1.18 | 1.13 |
| Ca12–F35 | 2.326 | 1 | 0.238 | 1.19 | 1.14 |
| Ca3–F8 | 2.328 | 1 | 0.232 | 1.19 | 1.14 |
| Ca1–F10 | 2.338 | 2 | 0.239 | 1.19 | 1.15 |
| Ca10–F25 | 2.340 | 1 | 0.228 | 1.19 | 1.15 |
| Ca7–F27 | 2.343 | 1 | 0.227 | 1.19 | 1.15 |
| Ca8–F22 | 2.360 | 1 | 0.219 | 1.20 | 1.16 |
| Ca6–F3 | 2.362 | 2 | 0.222 | 1.20 | 1.16 |
| Ca12–F24 | 2.362 | 2 | 0.222 | 1.20 | 1.16 |
| Ca1–F13 | 2.363 | 1 | 0.214 | 1.21 | 1.16 |
| Ca4–F11 | 2.369 | 1 | 0.210 | 1.21 | 1.16 |
| Ca3–F18 | 2.374 | 1 | 0.212 | 1.21 | 1.16 |
| Ca10–F34 | 2.375 | 1 | 0.207 | 1.21 | 1.16 |
| Ca2–F9 | 2.379 | 2 | 0.210 | 1.21 | 1.17 |
| Ca9–F31 | 2.400 | 2 | 0.199 | 1.22 | 1.18 |
| Ca8–F24 | 2.412 | 1 | 0.194 | 1.23 | 1.18 |
| Ca3–F3 | 2.418 | 1 | 0.191 | 1.23 | 1.18 |
| Ca9–F29 | 2.441 | 2 | 0.177 | 1.24 | 1.20 |
| Ca2–F16 | 2.462 | 2 | 0.167 | 1.23 | 1.23 |
| Ca9–F30 | 2.507 | 1 | 0.149 | 1.25 | 1.25 |
| Ca2–F12 | 2.533 | 1 | 0.139 | 1.27 | 1.27 |
| Ca2–F4 | 2.587 | 1 | 0.121 | 1.29 | 1.29 |
| Ca9–F36 | 2.594 | 1 | 0.119 | 1.30 | 1.30 |
| Au2–Au4 | 3.179 | 1 | 0.161 | 1.59 | 1.59 |
| Rb2–F9 | 2.612 | 1 | 0.169 | 1.41 | 1.20 |
| Rb1–F5 | 2.614 | 1 | 0.169 | 1.41 | 1.20 |
| Rb4–F26 | 2.616 | 1 | 0.170 | 1.41 | 1.20 |
| Rb6–F31 | 2.639 | 1 | 0.158 | 1.43 | 1.21 |
| Rb3–F26 | 2.663 | 1 | 0.152 | 1.44 | 1.22 |
| Rb4–F23 | 2.677 | 2 | 0.144 | 1.45 | 1.23 |
| Rb2–F2 | 2.701 | 2 | 0.136 | 1.46 | 1.24 |
| Rb6–F19 | 2.709 | 2 | 0.134 | 1.46 | 1.25 |
| Rb5–F20 | 2.717 | 2 | 0.136 | 1.47 | 1.25 |
| Rb6–F33 | 2.734 | 2 | 0.128 | 1.48 | 1.26 |
| Rb5–F28 | 2.747 | 2 | 0.128 | 1.48 | 1.26 |
| Rb1–F20 | 2.754 | 2 | 0.126 | 1.49 | 1.27 |
| Rb3–F1 | 2.771 | 2 | 0.122 | 1.50 | 1.27 |
| Rb2–F15 | 2.776 | 2 | 0.117 | 1.50 | 1.28 |
| Rb2–F6 | 2.809 | 2 | 0.110 | 1.52 | 1.29 |
| Rb4–F32 | 2.817 | 2 | 0.105 | 1.52 | 1.30 |
| Rb3–F32 | 2.822 | 2 | 0.105 | 1.52 | 1.30 |
| Rb6–F21 | 2.842 | 2 | 0.103 | 1.53 | 1.31 |
| Rb1–F14 | 2.862 | 2 | 0.096 | 1.55 | 1.32 |
| Rb5–F24 | 2.872 | 2 | 0.096 | 1.55 | 1.32 |
| Rb4–F30 | 2.873 | 2 | 0.096 | 1.55 | 1.32 |
| Rb3–F36 | 2.901 | 2 | 0.090 | 1.57 | 1.33 |
| Rb3–F25 | 2.916 | 1 | 0.088 | 1.57 | 1.34 |
| Rb1–F4 | 2.918 | 2 | 0.086 | 1.58 | 1.34 |
| Rb1–F7 | 3.007 | 1 | 0.072 | 1.59 | 1.41 |
| Rb4–F27 | 3.016 | 1 | 0.069 | 1.60 | 1.42 |
| Rb5–F35 | 3.064 | 1 | 0.064 | 1.62 | 1.44 |
| Rb6–F35 | 3.147 | 1 | 0.054 | 1.67 | 1.48 |
| Rb2–F17 | 3.225 | 1 | 0.046 | 1.71 | 1.52 |
| K1–F5 | 2.505 | 1 | 0.168 | 1.30 | 1.20 |
| K1–F8 | 2.576 | 2 | 0.137 | 1.34 | 1.24 |
| K2–F10 | 2.622 | 2 | 0.128 | 1.36 | 1.26 |
| K2–F1 | 2.622 | 2 | 0.128 | 1.36 | 1.26 |
| K1–F14 | 2.706 | 2 | 0.100 | 1.41 | 1.30 |
| K2–F3 | 2.744 | 2 | 0.095 | 1.43 | 1.32 |
| K1–F12 | 2.760 | 2 | 0.092 | 1.44 | 1.32 |
| K1–F13 | 2.829 | 1 | 0.078 | 1.47 | 1.36 |
| K2–F17 | 2.876 | 1 | 0.071 | 1.47 | 1.41 |
| Rb1–Rb1 | 3.525 | 1 | 0.038 | 1.76 | 1.76 |
| Rb2–Rb2 | 3.525 | 1 | 0.038 | 1.76 | 1.76 |
| Rb3–Rb3 | 3.525 | 1 | 0.038 | 1.76 | 1.76 |
| Rb4–Rb4 | 3.525 | 1 | 0.038 | 1.76 | 1.76 |
| Rb5–Rb5 | 3.525 | 1 | 0.038 | 1.76 | 1.76 |
| Rb6–Rb6 | 3.525 | 1 | 0.038 | 1.76 | 1.76 |
| Rb3–Rb4 | 3.645 | 1 | 0.032 | 1.82 | 1.82 |
| Rb1–Rb5 | 3.858 | 1 | 0.023 | 1.93 | 1.93 |
| Rb2–Ca6 | 3.502 | 1 | 0.032 | 1.86 | 1.65 |
| Rb6–Ca12 | 3.510 | 1 | 0.032 | 1.86 | 1.65 |
| Rb4–Ca7 | 3.545 | 1 | 0.029 | 1.88 | 1.67 |
| Rb3–Ca10 | 3.555 | 1 | 0.030 | 1.88 | 1.67 |
| Rb5–Ca7 | 3.558 | 1 | 0.033 | 1.89 | 1.67 |
| Rb1–Ca4 | 3.600 | 1 | 0.028 | 1.91 | 1.69 |
| Rb5–Ca12 | 3.633 | 1 | 0.027 | 1.93 | 1.71 |
| K1–Ca1 | 3.431 | 1 | 0.029 | 1.75 | 1.68 |
| K2–Ca1 | 3.477 | 1 | 0.032 | 1.77 | 1.70 |
| K2–Ca6 | 3.483 | 1 | 0.028 | 1.78 | 1.71 |
| K1–K1 | 3.525 | 1 | 0.022 | 1.76 | 1.76 |
| K2–K2 | 3.525 | 1 | 0.024 | 1.76 | 1.76 |
| Rb5–Au4 | 4.274 | 2 | 0.015 | 2.01 | 2.27 |
| K2–Au1 | 4.198 | 2 | 0.014 | 1.89 | 2.31 |

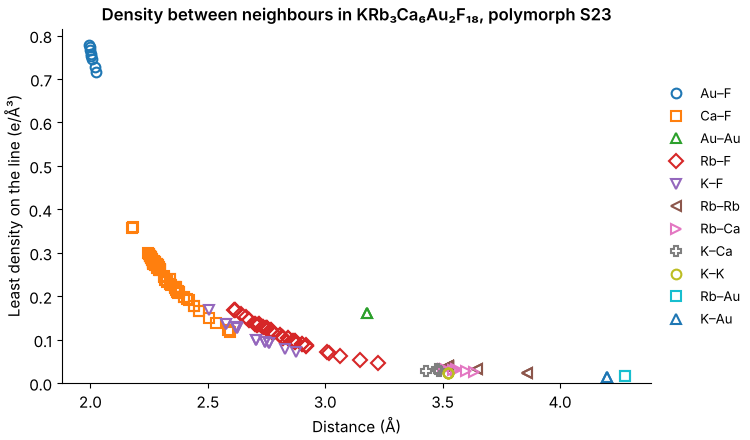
The least electron density on the straight line between each pair of neighbours, against their distance.

This is the density in e/Å³ along the densest contact of each pair of elements, against the share of the way from the first atom to the second.

| Share | Au–F, 1.99 Å | Ca–F, 2.18 Å | Au–Au, 3.18 Å | Rb–F, 2.62 Å | K–F, 2.50 Å | Rb–Rb, 3.52 Å | Rb–Ca, 3.56 Å | K–Ca, 3.48 Å | K–K, 3.52 Å | Rb–Au, 4.27 Å | K–Au, 4.20 Å |
| --- | --- | --- | --- | --- | --- | --- | --- | --- | --- | --- | --- |
| 0.15 | 83.3 | 8.77 | 14.2 | 14.5 | 5.57 | 4.04 | 3.92 | 3.62 | 3.56 | 2.49 | 2.55 |
| 0.20 | 25 | 5.56 | 5.77 | 4.17 | 3.81 | 2 | 1.95 | 1.94 | 1.86 | 1.15 | 0.983 |
| 0.25 | 12.4 | 3.96 | 2.39 | 2.36 | 2.56 | 1.03 | 0.991 | 0.841 | 0.79 | 0.458 | 0.329 |
| 0.30 | 6.61 | 2.42 | 1.06 | 1.48 | 1.49 | 0.483 | 0.457 | 0.341 | 0.313 | 0.17 | 0.108 |
| 0.35 | 3.46 | 1.36 | 0.524 | 0.872 | 0.801 | 0.216 | 0.203 | 0.14 | 0.124 | 0.0628 | 0.0382 |
| 0.40 | 1.86 | 0.755 | 0.292 | 0.495 | 0.426 | 0.098 | 0.0937 | 0.0643 | 0.054 | 0.0261 | 0.0179 |
| 0.45 | 1.12 | 0.462 | 0.193 | 0.285 | 0.242 | 0.0507 | 0.0502 | 0.0385 | 0.0296 | 0.016 | 0.0139 |
| 0.50 | 0.823 | 0.362 | 0.161 | 0.189 | 0.172 | 0.0384 | 0.0355 | 0.0319 | 0.0239 | 0.0172 | 0.0174 |
| 0.55 | 0.789 | 0.397 | 0.185 | 0.172 | 0.182 | 0.0507 | 0.0341 | 0.0345 | 0.0296 | 0.0277 | 0.0291 |
| 0.60 | 0.962 | 0.561 | 0.277 | 0.23 | 0.268 | 0.098 | 0.0453 | 0.0497 | 0.054 | 0.0529 | 0.0559 |
| 0.65 | 1.38 | 0.913 | 0.5 | 0.389 | 0.465 | 0.216 | 0.0871 | 0.1 | 0.124 | 0.111 | 0.118 |
| 0.70 | 2.14 | 1.59 | 1.03 | 0.743 | 0.887 | 0.483 | 0.224 | 0.259 | 0.313 | 0.246 | 0.264 |
| 0.75 | 3.47 | 2.82 | 2.35 | 1.51 | 1.76 | 1.03 | 0.645 | 0.729 | 0.79 | 0.606 | 0.656 |
| 0.80 | 5.64 | 5.01 | 5.75 | 3.11 | 3.51 | 2 | 1.8 | 1.96 | 1.86 | 1.71 | 1.85 |
| 0.85 | 8.75 | 8.49 | 14.3 | 6.26 | 6.81 | 4.04 | 4.15 | 4.34 | 3.56 | 5.57 | 5.94 |

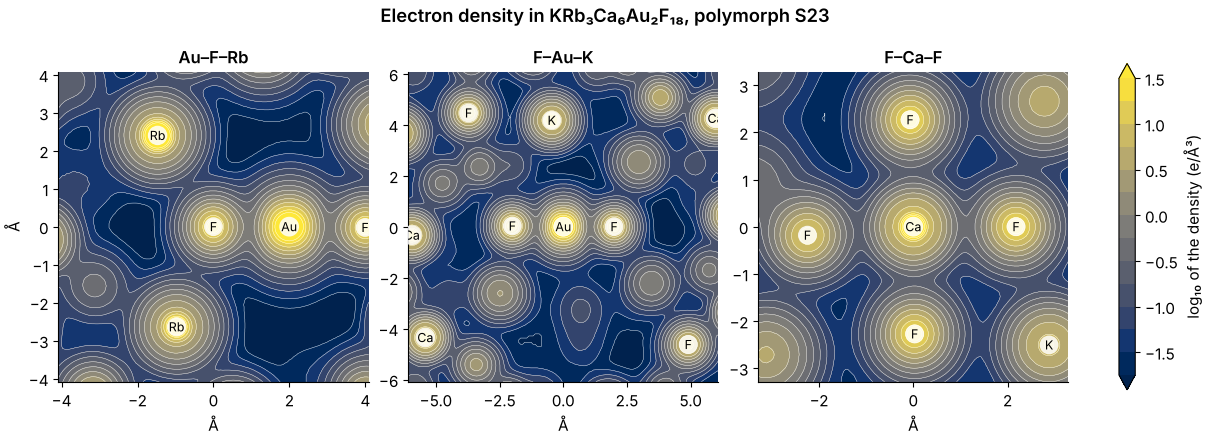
The density of all electrons in planes through Au–F–Rb, F–Au–K and F–Ca–F, with contours a quarter of a decade apart. Atoms within 0.35 Å of a plane are labelled.

The electron localisation function, ELF, is near 1 where electrons pair, 0.5 in a uniform gas, and near 0 between closed shells. It was found from the smooth valence orbitals on a grid of 24×80×140 points, so it is only qualitative near a nucleus, and means nothing inside the cores. These are its values along the same lines.

| Share | Au–F | Ca–F | Au–Au | Rb–F | K–F | Rb–Rb | Rb–Ca | K–Ca | K–K | Rb–Au | K–Au |
| --- | --- | --- | --- | --- | --- | --- | --- | --- | --- | --- | --- |
| 0.25 | 0.59 | 0.86 | 0.52 | 0.88 | 0.87 | 0.88 | 0.88 | 0.83 | 0.83 | 0.82 | 0.72 |
| 0.30 | 0.52 | 0.85 | 0.45 | 0.89 | 0.86 | 0.82 | 0.79 | 0.65 | 0.66 | 0.64 | 0.36 |
| 0.35 | 0.41 | 0.75 | 0.38 | 0.84 | 0.78 | 0.62 | 0.53 | 0.27 | 0.29 | 0.26 | 0.05 |
| 0.40 | 0.27 | 0.48 | 0.30 | 0.68 | 0.51 | 0.24 | 0.16 | 0.05 | 0.05 | 0.03 | 0.01 |
| 0.45 | 0.17 | 0.16 | 0.19 | 0.31 | 0.15 | 0.03 | 0.03 | 0.01 | 0.01 | 0.01 | 0.01 |
| 0.50 | 0.13 | 0.06 | 0.12 | 0.08 | 0.04 | 0.01 | 0.01 | 0.01 | 0.01 | 0.02 | 0.02 |
| 0.55 | 0.24 | 0.17 | 0.16 | 0.05 | 0.06 | 0.03 | 0.01 | 0.01 | 0.01 | 0.10 | 0.09 |
| 0.60 | 0.47 | 0.41 | 0.25 | 0.17 | 0.26 | 0.24 | 0.01 | 0.01 | 0.05 | 0.26 | 0.22 |
| 0.65 | 0.69 | 0.68 | 0.34 | 0.48 | 0.58 | 0.62 | 0.04 | 0.06 | 0.29 | 0.34 | 0.31 |
| 0.70 | 0.79 | 0.81 | 0.43 | 0.73 | 0.77 | 0.82 | 0.30 | 0.37 | 0.66 | 0.38 | 0.37 |
| 0.75 | 0.79 | 0.83 | 0.51 | 0.82 | 0.83 | 0.88 | 0.71 | 0.74 | 0.83 | 0.42 | 0.42 |

| Pair | Mean ELF where the density is least |
| --- | --- |
| Au–F | 0.16 |
| Ca–F | 0.06 |
| Au–Au | 0.12 |
| Rb–F | 0.03 |
| K–F | 0.03 |
| Rb–Rb | 0.01 |
| Rb–Ca | 0.01 |
| K–Ca | 0.01 |
| K–K | 0.01 |
| Rb–Au | 0.01 |
| K–Au | 0.01 |

Its maxima above 0.6 that lie over 0.45 Å from every nucleus mark bonding pairs, lone pairs, or the closed outer shell of an anion or a cation. One this close to a heavy atom can lie inside its core. In a void with almost no density the function is unreliable. Those over 0.5 Å beyond the nearest atom's covalent radius aren't listed. This is the highest beside each site.

| Nearest site | ELF | Fractional position | Distance (Å) | Next nearest | Its distance (Å) |
| --- | --- | --- | --- | --- | --- |
| Rb3 | 0.90 | 0.000 0.438 0.521 | 0.75 | F1 | 2.44 |
| Rb4 | 0.90 | 0.000 0.150 0.614 | 0.80 | F23 | 2.28 |
| Rb5 | 0.90 | 0.000 0.925 0.900 | 0.77 | F35 | 2.32 |
| Rb1 | 0.90 | 0.833 0.012 0.079 | 0.77 | F5 | 2.20 |
| Rb6 | 0.90 | 0.167 0.462 0.879 | 0.77 | F31 | 2.23 |
| Rb2 | 0.90 | 0.167 0.000 0.379 | 0.77 | F9 | 2.20 |
| K1 | 0.88 | 0.833 0.225 0.150 | 0.68 | F5 | 2.24 |
| K2 | 0.88 | 0.000 0.488 0.350 | 0.70 | F3 | 2.44 |
| Ca6 | 0.87 | 0.000 0.788 0.321 | 0.62 | F6 | 1.93 |
| Ca8 | 0.87 | 0.500 0.950 0.750 | 0.64 | F24 | 1.98 |
| Ca3 | 0.87 | 0.500 0.512 0.250 | 0.62 | F3 | 1.93 |
| Ca12 | 0.87 | 0.000 0.675 0.829 | 0.64 | F21 | 1.95 |
| Ca4 | 0.87 | 0.000 0.712 0.129 | 0.63 | F18 | 2.00 |
| Ca2 | 0.87 | 0.500 0.038 0.214 | 0.58 | F5 | 2.03 |
| Ca1 | 0.87 | 0.000 0.238 0.271 | 0.63 | F12 | 1.97 |
| Ca9 | 0.87 | 0.500 0.412 0.721 | 0.63 | F30 | 1.89 |
| Ca7 | 0.87 | 0.125 0.238 0.807 | 0.61 | F28 | 2.01 |
| Ca10 | 0.87 | 0.000 0.725 0.621 | 0.59 | F25 | 1.86 |
| Ca5 | 0.87 | 0.500 0.700 0.450 | 0.59 | F17 | 1.96 |
| Ca11 | 0.87 | 0.458 0.775 0.000 | 0.59 | F7 | 1.89 |
| F15 | 0.86 | 0.542 0.112 0.386 | 0.53 | Au1 | 2.17 |
| F33 | 0.86 | 0.583 0.275 0.886 | 0.56 | Au4 | 2.18 |
| F8 | 0.86 | 0.458 0.362 0.136 | 0.55 | K1 | 2.11 |
| F2 | 0.86 | 0.500 0.925 0.457 | 0.57 | Au3 | 2.24 |
| F23 | 0.86 | 0.417 0.075 0.636 | 0.54 | Rb4 | 2.15 |
| F32 | 0.86 | 0.625 0.262 0.557 | 0.54 | Au1 | 2.20 |
| F14 | 0.86 | 0.417 0.212 0.079 | 0.56 | K1 | 2.17 |
| F19 | 0.85 | 0.583 0.538 0.964 | 0.52 | Rb6 | 2.20 |
| F9 | 0.84 | 0.000 0.025 0.307 | 0.56 | Rb2 | 2.12 |
| F11 | 0.84 | 0.000 0.662 0.207 | 0.57 | Ca4 | 1.80 |
| F31 | 0.84 | 0.042 0.425 0.807 | 0.52 | Rb6 | 2.16 |
| F30 | 0.84 | 0.500 0.300 0.721 | 0.56 | Ca9 | 2.00 |
| F10 | 0.84 | 0.500 0.388 0.321 | 0.57 | F13 | 2.52 |
| F12 | 0.84 | 0.500 0.162 0.229 | 0.54 | Ca2 | 2.02 |
| F36 | 0.84 | 0.500 0.550 0.614 | 0.55 | Rb3 | 2.49 |
| F24 | 0.84 | 0.500 0.875 0.836 | 0.55 | Rb5 | 2.46 |
| F5 | 0.84 | 0.000 0.025 0.150 | 0.57 | Rb1 | 2.10 |
| F21 | 0.84 | 0.500 0.562 0.821 | 0.55 | Ca9 | 2.46 |
| F3 | 0.84 | 0.458 0.588 0.336 | 0.54 | K2 | 2.27 |
| F6 | 0.84 | 0.500 0.888 0.314 | 0.57 | Ca2 | 2.38 |
| F22 | 0.84 | 0.500 0.850 0.657 | 0.56 | Ca8 | 1.81 |
| F4 | 0.84 | 0.500 0.912 0.121 | 0.56 | Rb1 | 2.52 |
| F34 | 0.84 | 0.958 0.800 0.707 | 0.54 | Ca10 | 1.87 |
| F25 | 0.84 | 0.000 0.700 0.564 | 0.55 | Ca10 | 1.79 |
| F13 | 0.84 | 0.000 0.362 0.250 | 0.56 | Ca1 | 1.82 |
| F26 | 0.84 | 0.958 0.438 0.650 | 0.54 | Rb3 | 2.22 |
| F28 | 0.84 | 0.500 0.075 0.829 | 0.57 | Rb5 | 2.47 |
| F29 | 0.84 | 0.042 0.625 0.750 | 0.54 | Ca12 | 1.77 |
| F16 | 0.84 | 0.000 0.825 0.250 | 0.56 | Ca6 | 1.71 |
| F7 | 0.84 | 0.000 0.738 0.064 | 0.55 | Ca4 | 1.82 |
| F1 | 0.84 | 0.375 0.500 0.464 | 0.56 | K2 | 2.29 |
| F35 | 0.84 | 0.000 0.712 0.893 | 0.56 | Ca12 | 1.84 |
| F18 | 0.84 | 0.375 0.650 0.129 | 0.54 | Ca4 | 1.87 |
| F20 | 0.84 | 0.417 0.962 0.971 | 0.54 | Rb5 | 2.43 |
| F27 | 0.84 | 0.042 0.088 0.750 | 0.54 | Ca7 | 1.83 |
| F17 | 0.84 | 0.000 0.688 0.393 | 0.56 | Ca6 | 1.96 |

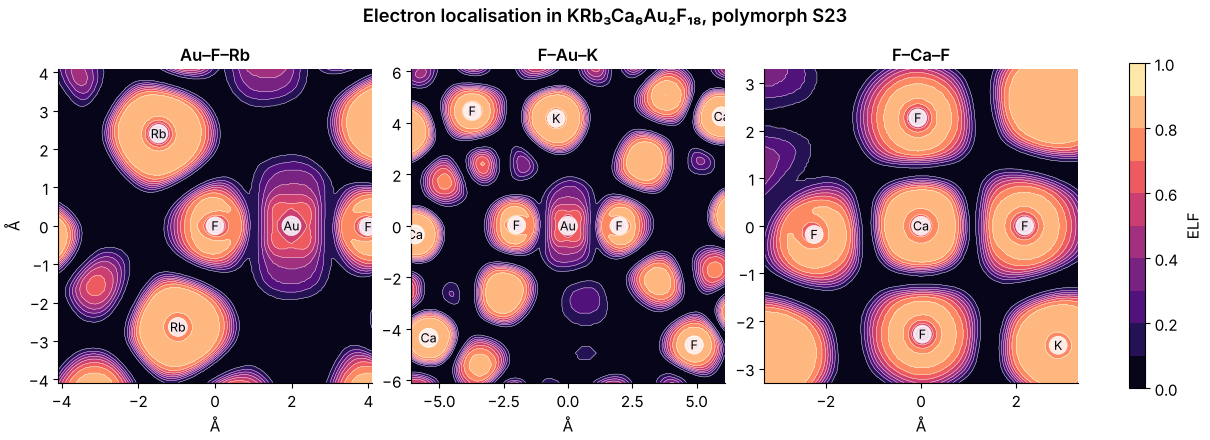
The electron localisation function of the valence electrons in planes through Au–F–Rb, F–Au–K and F–Ca–F. Atoms within 0.35 Å of a plane are labelled, and values inside their cores mean nothing. Any specks or ragged edges where the density is low are numerical noise.

VASP averages an electron's electrostatic energy in the smooth density over a small sphere round each nucleus. Between atoms of one element, a lower energy tends to bind the core electrons more tightly. It isn't a core level, which also feels exchange and correlation, and the true shape of the atom's own shells inside its sphere. So calculated core levels can split by more or less. These are VASP's values in eV, with the atoms in order of atomic number.

```
 average (electrostatic) potential at core
       1-118.3147       2-120.1873       3-118.7683       4-118.2717       5-117.7255
       6-118.5111       7-119.0116       8-119.7110       9-118.1043      10-118.0764
      11-119.1751      12-118.2371      13-118.7351      14-119.4946      15-119.7481
      16-118.5752      17-119.1553      18-118.5120      19-119.9810      20-118.2722
      21-118.5388      22-118.6427      23-119.8985      24-118.8607      25-119.1026
      26-117.7871      27-118.8513      28-118.2668      29-118.6662      30-118.4067
      31-118.2652      32-119.7749      33-119.3707      34-119.2309      35-119.0990
      36-118.3746      37 -81.9128      38 -82.2795      39 -99.3239      40 -99.0317
      41 -99.3950      42 -98.9493      43 -99.5048      44 -99.2147      45 -99.3369
      46 -99.4596      47 -99.1328      48 -99.0221      49 -99.4439      50 -99.2905
      51 -56.9488      52 -57.0395      53 -57.0818      54 -56.9968      55 -57.2582
      56 -56.9129      57 -96.3723      58 -95.9093      59 -96.1151      60 -96.1791
```

| Site | Energy at the core (eV) | Below the element's mean (eV) | Madelung potential of the Bader charges (V) | Of the nominal charges (V) |
| --- | --- | --- | --- | --- |
| K1 | -81.913 | -0.18 | -9.67 | -12.03 |
| K2 | -82.279 | +0.18 | -8.29 | -9.48 |
| Rb1 | -56.949 | -0.09 | -8.35 | -9.88 |
| Rb2 | -57.039 | 0.00 | -8.06 | -9.45 |
| Rb3 | -57.082 | +0.04 | -8.16 | -9.69 |
| Rb4 | -56.997 | -0.04 | -8.53 | -10.53 |
| Rb5 | -57.258 | +0.22 | -7.55 | -8.62 |
| Rb6 | -56.913 | -0.13 | -8.35 | -9.84 |
| Ca1 | -99.324 | +0.07 | -16.73 | -20.53 |
| Ca2 | -99.032 | -0.23 | -17.51 | -21.39 |
| Ca3 | -99.395 | +0.14 | -16.43 | -19.88 |
| Ca4 | -98.949 | -0.31 | -16.52 | -19.61 |
| Ca5 | -99.505 | +0.25 | -15.66 | -18.73 |
| Ca6 | -99.215 | -0.04 | -16.15 | -19.50 |
| Ca7 | -99.337 | +0.08 | -16.51 | -20.30 |
| Ca8 | -99.460 | +0.20 | -16.29 | -19.77 |
| Ca9 | -99.133 | -0.13 | -17.27 | -21.04 |
| Ca10 | -99.022 | -0.24 | -16.35 | -19.43 |
| Ca11 | -99.444 | +0.19 | -15.84 | -18.95 |
| Ca12 | -99.290 | +0.03 | -16.06 | -19.40 |
| Au1 | -96.372 | +0.23 | -5.09 | -8.31 |
| Au2 | -95.909 | -0.23 | -6.30 | -9.01 |
| Au3 | -96.115 | -0.03 | -5.86 | -8.78 |
| Au4 | -96.179 | +0.04 | -5.30 | -8.46 |
| F1 | -118.315 | -0.51 | +8.94 | +10.54 |
| F2 | -120.187 | +1.36 | +7.94 | +11.57 |
| F3 | -118.768 | -0.06 | +9.35 | +10.92 |
| F4 | -118.272 | -0.55 | +8.45 | +9.73 |
| F5 | -117.725 | -1.10 | +7.39 | +7.86 |
| F6 | -118.511 | -0.31 | +8.65 | +9.87 |
| F7 | -119.012 | +0.19 | +9.68 | +11.74 |
| F8 | -119.711 | +0.89 | +6.50 | +9.44 |
| F9 | -118.104 | -0.72 | +7.94 | +8.58 |
| F10 | -118.076 | -0.75 | +8.38 | +9.71 |
| F11 | -119.175 | +0.35 | +10.11 | +12.04 |
| F12 | -118.237 | -0.59 | +7.86 | +8.37 |
| F13 | -118.735 | -0.09 | +8.82 | +9.90 |
| F14 | -119.495 | +0.67 | +6.09 | +9.29 |
| F15 | -119.748 | +0.92 | +6.40 | +9.66 |
| F16 | -118.575 | -0.25 | +8.95 | +10.34 |
| F17 | -119.155 | +0.33 | +9.81 | +11.54 |
| F18 | -118.512 | -0.31 | +8.88 | +11.11 |
| F19 | -119.981 | +1.16 | +7.70 | +11.21 |
| F20 | -118.272 | -0.55 | +8.99 | +10.51 |
| F21 | -118.539 | -0.29 | +8.75 | +9.97 |
| F22 | -118.643 | -0.18 | +9.08 | +11.34 |
| F23 | -119.898 | +1.07 | +6.85 | +9.83 |
| F24 | -118.861 | +0.04 | +9.53 | +11.06 |
| F25 | -119.103 | +0.28 | +9.90 | +12.02 |
| F26 | -117.787 | -1.04 | +7.63 | +8.18 |
| F27 | -118.851 | +0.03 | +9.07 | +10.16 |
| F28 | -118.267 | -0.56 | +8.71 | +9.94 |
| F29 | -118.666 | -0.16 | +9.13 | +10.56 |
| F30 | -118.407 | -0.42 | +8.31 | +8.95 |
| F31 | -118.265 | -0.56 | +8.26 | +9.01 |
| F32 | -119.775 | +0.95 | +6.67 | +9.93 |
| F33 | -119.371 | +0.55 | +5.87 | +9.16 |
| F34 | -119.231 | +0.41 | +10.20 | +12.11 |
| F35 | -119.099 | +0.27 | +9.73 | +11.38 |
| F36 | -118.375 | -0.45 | +8.69 | +10.03 |

The Madelung potentials are Ewald sums over point charges at the other nuclei. A higher one binds electrons more tightly, but it leaves out the atom's own charge and the shapes of its neighbours, so it need not follow small shifts. Their energy, E = ½ Σ qV, is -5.42 eV per atom with the Bader charges and -7.99 with the nominal ones.

## Thermal expansion and heat capacity of polymorph S23

The phonons here are calculated in the learned interatomic potential that was used for the structure search.

A harmonic crystal doesn't expand. A real one does because its frequencies change with strain, so that straining it can lower the phonons' free energy at the cost of some elastic energy. Two routes are taken. The first expands to first order about the static structure, which gives every direction. The second finds the least of the free energy over several volumes, which also gives the bulk modulus against temperature, but it keeps the static shape of the cell at each volume. Neither includes the change of frequency that the phonons' own amplitudes bring.

Polymorph S23's values are those of ordering S23 (Pm, 60 atoms) alone. It stands for 100% of the weight at 300 K, which is its own and that of any other orderings that weren't calculated and are assigned to it. It is periodic, so disorder among the sites isn't included.

### Polymorph S23

The ordering (Pm, 60 atoms) was taken from DFT and relaxed again in the learned potential, since phonons need a structure at rest in the forces that are used. Its volume went from 16.075 to 16.232 Å³ per atom, a change of 1.0%, and the furthest that an atom moved within the cell was 0.831 Å. The conventional cell is then a = 12.206, b = 3.548 and c = 22.498 Å, with α = 90.2°, β = 90.4° and γ = 91.5°. A shaken copy fell 0.6 meV per atom lower than the unshaken one had relaxed to, ending in P1, and that copy is the one used.

The force constants come from moving each of the 60 atoms of the primitive cell by ±0.02 Å along three axes, in a supercell of 2760 atoms whose shortest repeat is 36.3 Å. On a mesh of 18×6×2 wave vectors, which avoids Γ, the frequencies reach 16.83 THz and average 6.70 THz. The lowest is 0.31 THz, so none is imaginary.

The mesh's modes are spread as follows, per atom of the crystal. Each mode is divided among the elements by their shares of its kinetic energy.

| Frequency (THz) | All | F | K | Ca | Rb | Au |
| --- | --- | --- | --- | --- | --- | --- |
| 0.00 to 0.56 | 0.0051 | 0.0010 | 0.0001 | 0.0005 | 0.0012 | 0.0023 |
| 0.56 to 1.12 | 0.0801 | 0.0133 | 0.0009 | 0.0038 | 0.0119 | 0.0501 |
| 1.12 to 1.68 | 0.1448 | 0.0266 | 0.0017 | 0.0082 | 0.0210 | 0.0872 |
| 1.68 to 2.24 | 0.1224 | 0.0307 | 0.0029 | 0.0125 | 0.0550 | 0.0214 |
| 2.24 to 2.81 | 0.1465 | 0.0350 | 0.0072 | 0.0162 | 0.0792 | 0.0088 |
| 2.81 to 3.37 | 0.1520 | 0.0489 | 0.0183 | 0.0256 | 0.0533 | 0.0059 |
| 3.37 to 3.93 | 0.1642 | 0.0732 | 0.0203 | 0.0386 | 0.0277 | 0.0043 |
| 3.93 to 4.49 | 0.1580 | 0.0808 | 0.0131 | 0.0456 | 0.0163 | 0.0022 |
| 4.49 to 5.05 | 0.1491 | 0.0842 | 0.0117 | 0.0412 | 0.0104 | 0.0016 |
| 5.05 to 5.61 | 0.1559 | 0.0977 | 0.0081 | 0.0402 | 0.0085 | 0.0014 |
| 5.61 to 6.17 | 0.1239 | 0.0808 | 0.0044 | 0.0342 | 0.0038 | 0.0007 |
| 6.17 to 6.73 | 0.1694 | 0.1290 | 0.0031 | 0.0312 | 0.0039 | 0.0023 |
| 6.73 to 7.29 | 0.1503 | 0.1154 | 0.0037 | 0.0277 | 0.0029 | 0.0007 |
| 7.29 to 7.86 | 0.1623 | 0.1244 | 0.0023 | 0.0334 | 0.0017 | 0.0005 |
| 7.86 to 8.42 | 0.1383 | 0.1080 | 0.0005 | 0.0285 | 0.0010 | 0.0004 |
| 8.42 to 8.98 | 0.1545 | 0.1230 | 0.0005 | 0.0299 | 0.0007 | 0.0003 |
| 8.98 to 9.54 | 0.1333 | 0.1010 | 0.0002 | 0.0317 | 0.0004 | 0.0001 |
| 9.54 to 10.10 | 0.1275 | 0.0940 | 0.0001 | 0.0330 | 0.0003 | 0.0001 |
| 10.10 to 10.66 | 0.1323 | 0.0973 | 0.0002 | 0.0345 | 0.0003 | 0.0001 |
| 10.66 to 11.22 | 0.1006 | 0.0727 | 0.0001 | 0.0276 | 0.0002 | 0.0001 |
| 11.22 to 11.78 | 0.0722 | 0.0560 | 0.0001 | 0.0159 | 0.0002 | 0.0001 |
| 11.78 to 12.34 | 0.0593 | 0.0434 | 0.0001 | 0.0155 | 0.0002 | 0.0001 |
| 12.34 to 12.91 | 0.0380 | 0.0252 | 0.0001 | 0.0125 | 0.0001 | 0.0001 |
| 12.91 to 13.47 | 0.0258 | 0.0153 | 0.0001 | 0.0103 | 0.0001 | 0.0000 |
| 13.47 to 14.03 | 0.0085 | 0.0079 | 0.0000 | 0.0005 | 0.0000 | 0.0000 |
| 14.03 to 14.59 | 0.0259 | 0.0256 | 0.0000 | 0.0003 | 0.0000 | 0.0000 |
| 14.59 to 15.15 | 0.0241 | 0.0238 | 0.0000 | 0.0002 | 0.0000 | 0.0000 |
| 15.15 to 15.71 | 0.0292 | 0.0262 | 0.0000 | 0.0002 | 0.0000 | 0.0028 |
| 15.71 to 16.27 | 0.0356 | 0.0303 | 0.0000 | 0.0003 | 0.0000 | 0.0051 |
| 16.27 to 16.83 | 0.0111 | 0.0094 | 0.0000 | 0.0002 | 0.0000 | 0.0015 |

#### Heat capacity and entropy

With x = hν/kT, a mode adds k·x²eˣ/(eˣ − 1)² to the heat capacity, k[x/(eˣ − 1) − ln(1 − e⁻ˣ)] to the entropy, and hν/2 + kT ln(1 − e⁻ˣ) to the free energy. These are averaged over the mesh, and given per atom. The mean square frequency is 58.32 THz², which corresponds to a Debye temperature of (h/k)·√(5⟨ν²⟩/3) = 473 K.

| T (K) | Free energy (meV) | Energy (meV) | Entropy (k) | Cv (k) | Cv (J/(g K)) |
| --- | --- | --- | --- | --- | --- |
| 0 | 41.58 | 41.58 | 0.0000 | 0.0000 | 0.0000 |
| 30 | 41.45 | 41.89 | 0.1687 | 0.3298 | 0.0647 |
| 40 | 41.25 | 42.25 | 0.2875 | 0.5057 | 0.0992 |
| 50 | 40.95 | 42.76 | 0.4196 | 0.6854 | 0.1344 |
| 75 | 39.66 | 44.71 | 0.7813 | 1.1224 | 0.2201 |
| 100 | 37.57 | 47.55 | 1.1581 | 1.5033 | 0.2948 |
| 125 | 34.68 | 51.13 | 1.5278 | 1.8092 | 0.3548 |
| 150 | 31.00 | 55.30 | 1.8795 | 2.0455 | 0.4011 |
| 200 | 21.50 | 64.86 | 2.5156 | 2.3643 | 0.4637 |
| 250 | 9.45 | 75.49 | 3.0654 | 2.5547 | 0.5010 |
| 300 | −4.81 | 86.77 | 3.5425 | 2.6739 | 0.5244 |
| 350 | −20.99 | 98.47 | 3.9610 | 2.7522 | 0.5397 |
| 400 | −38.87 | 110.45 | 4.3322 | 2.8059 | 0.5503 |
| 450 | −58.27 | 122.63 | 4.6650 | 2.8442 | 0.5578 |
| 500 | −79.03 | 134.95 | 4.9662 | 2.8723 | 0.5633 |
| 600 | −124.16 | 159.88 | 5.4935 | 2.9100 | 0.5707 |
| 700 | −173.49 | 185.06 | 5.9440 | 2.9333 | 0.5753 |
| 800 | −226.44 | 210.41 | 6.3367 | 2.9486 | 0.5783 |
| 900 | −282.57 | 235.87 | 6.6847 | 2.9592 | 0.5803 |
| 1000 | −341.54 | 261.40 | 6.9969 | 2.9669 | 0.5818 |

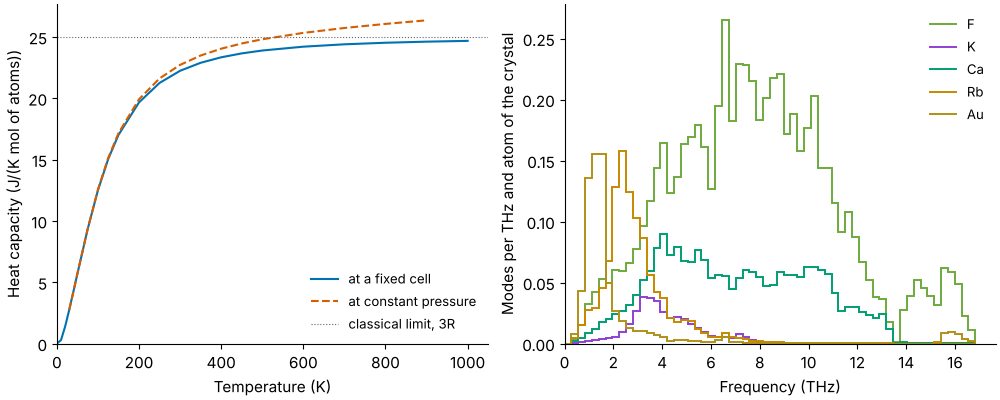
The lattice's heat capacity in S23 (left), and the density of the phonons from which it comes, divided among the elements by their shares of each mode's kinetic energy (right). The curve at constant pressure ends before the strain from warming passes 1.7% in the mean or 3% in one direction.

#### Stiffness

The cell was strained by ±0.6% in each of the six Voigt directions, with shears as engineering strains, and its atoms were relaxed each time. x, y and z are the Cartesian axes in which the conventional cell's unit vectors are a = (−1.000, −0.013, 0.001), b = (0.013, 1.000, 0.002), c = (0.007, −0.002, −1.000). Stresses are in GPa, and positive in tension.

| Strain | xx | yy | zz | yz | xz | xy | Energy (meV/atom) | Largest shift (Å) |
| --- | --- | --- | --- | --- | --- | --- | --- | --- |
| +xx | 0.441 | 0.191 | 0.201 | 0.006 | −0.003 | −0.002 | 0.137 | 0.029 |
| −xx | −0.458 | −0.203 | −0.210 | −0.006 | 0.002 | 0.003 | 0.139 | 0.029 |
| +yy | 0.192 | 0.546 | 0.195 | 0.002 | −0.002 | −0.006 | 0.169 | 0.030 |
| −yy | −0.201 | −0.565 | −0.204 | −0.001 | 0.002 | 0.007 | 0.171 | 0.031 |
| +zz | 0.201 | 0.193 | 0.490 | 0.006 | −0.004 | 0.007 | 0.152 | 0.023 |
| −zz | −0.211 | −0.206 | −0.513 | −0.005 | 0.006 | −0.005 | 0.157 | 0.025 |
| +yz | 0.005 | 0.001 | 0.004 | 0.121 | 0.012 | 0.002 | 0.039 | 0.022 |
| −yz | −0.006 | −0.003 | −0.007 | −0.120 | −0.012 | 0.000 | 0.038 | 0.022 |
| +xz | −0.004 | −0.003 | −0.006 | 0.013 | 0.098 | −0.002 | 0.032 | 0.019 |
| −xz | 0.001 | 0.002 | 0.005 | −0.012 | −0.098 | 0.003 | 0.032 | 0.017 |
| +xy | −0.005 | −0.006 | 0.006 | 0.001 | −0.002 | 0.132 | 0.042 | 0.025 |
| −xy | 0.001 | 0.006 | −0.007 | −0.002 | 0.003 | −0.131 | 0.042 | 0.031 |

Each column of the stiffness is the difference between two such stresses over 0.012. So C₁₁ = (0.441 − (−0.458))/0.012 = 74.9 GPa. Making the matrix symmetric and giving it the relaxed structure's symmetry changes no entry by more than 0.1 GPa.

| C (GPa) | xx | yy | zz | yz | xz | xy |
| --- | --- | --- | --- | --- | --- | --- |
| xx | 74.9 | 32.8 | 34.3 | 0.9 | −0.4 | −0.5 |
| yy | 32.8 | 92.6 | 33.3 | 0.3 | −0.3 | −1.0 |
| zz | 34.3 | 33.3 | 83.6 | 0.9 | −0.9 | 1.0 |
| yz | 0.9 | 0.3 | 0.9 | 20.1 | 2.1 | 0.2 |
| xz | −0.4 | −0.3 | −0.9 | 2.1 | 16.4 | −0.4 |
| xy | −0.5 | −1.0 | 1.0 | 0.2 | −0.4 | 21.9 |

Its least eigenvalue is 15.4 GPa, so it resists every strain. Its inverse is the compliance S, and one over the sum of S's upper left nine entries is the static bulk modulus under even pressure, 49.8 GPa.

#### Grüneisen parameters

The force constants were calculated again in each of the twelve strained cells. A mode with eigenvector e and angular frequency ω then has γᵢ = −⟨e|∂D/∂εᵢ|e⟩/(2ω²) = −∂ln ω/∂εᵢ, where D is the dynamical matrix, and its volume parameter is the mean of γ along x, y and z. The optical modes at Γ are these. Modes within 0.005 THz share their mean. No separate long-range electric term is added to the phonons, so the splitting of longitudinal from transverse optical modes is missing at Γ and rough near it.

| Mode | THz | Mostly | γ xx | γ yy | γ zz | γ volume |
| --- | --- | --- | --- | --- | --- | --- |
| 4 | 0.52 | Au 53% | −2.18 | −0.36 | −1.81 | −1.45 |
| 5 | 0.76 | Au 31% | −3.61 | −1.24 | −3.87 | −2.91 |
| 6 | 0.85 | F 31% | 0.46 | 0.22 | −0.07 | 0.20 |
| 7 | 0.89 | Au 55% | 1.27 | 0.52 | 0.83 | 0.87 |
| 8 | 0.97 | F 35% | 0.57 | 0.66 | 1.33 | 0.86 |
| 9 | 1.12 | Au 64% | 1.38 | 1.59 | 2.10 | 1.69 |
| 10 | 1.19 | Au 55% | 3.60 | 2.39 | 3.98 | 3.32 |
| 11 | 1.20 | Au 54% | 1.67 | 0.29 | 1.04 | 1.00 |
| 12 | 1.26 | Rb 37% | 0.80 | 1.87 | 1.62 | 1.43 |
| 13 | 1.29 | Au 76% | 4.24 | 1.76 | 7.45 | 4.48 |
| 14 | 1.33 | Au 40% | 1.17 | 1.23 | 1.33 | 1.24 |
| 15 | 1.44 | Au 60% | 1.97 | 1.01 | 2.99 | 1.99 |
| 16 | 1.49 | Au 45% | 0.80 | 0.68 | 0.95 | 0.81 |
| 17 | 1.53 | Rb 37% | 2.05 | 0.99 | 1.88 | 1.64 |
| 18 | 1.61 | Rb 41% | 2.49 | 1.75 | 1.72 | 1.99 |
| 19 | 1.64 | Rb 33% | 1.68 | 1.63 | 1.97 | 1.76 |
| 20 | 1.75 | Rb 39% | 1.70 | 1.49 | 1.12 | 1.44 |
| 21 | 1.76 | Rb 58% | 2.74 | 2.69 | 2.87 | 2.77 |
| 22 | 1.79 | Au 43% | 2.68 | 1.75 | 2.46 | 2.30 |
| 23 | 1.96 | Rb 33% | 1.05 | 1.83 | 1.53 | 1.47 |
| 24 | 2.03 | Rb 34% | 1.38 | 1.71 | 2.20 | 1.76 |
| 25 | 2.08 | F 40% | 1.91 | 1.45 | 2.35 | 1.90 |
| 26 | 2.17 | Rb 44% | 2.01 | 1.96 | 2.25 | 2.07 |
| 27 | 2.21 | Rb 55% | 2.32 | 3.05 | 3.42 | 2.93 |
| 28 | 2.27 | Rb 63% | 2.19 | 2.13 | 2.56 | 2.29 |
| 29 | 2.29 | Rb 49% | 1.86 | 1.61 | 2.54 | 2.00 |
| 30 | 2.41 | Rb 33% | 1.98 | 1.58 | 1.55 | 1.70 |
| 31 | 2.45 | F 33% | 1.30 | 1.52 | 1.97 | 1.60 |
| 32 | 2.51 | Rb 43% | 1.01 | 1.14 | 1.54 | 1.23 |
| 33 | 2.53 | Rb 35% | 1.80 | 1.47 | 1.54 | 1.60 |
| 34 | 2.58 | F 29% | 1.25 | 1.68 | 2.40 | 1.78 |
| 35 | 2.65 | Rb 39% | 1.19 | 1.02 | 1.26 | 1.16 |
| 36 | 2.71 | F 42% | 2.00 | 1.50 | 1.76 | 1.75 |
| 37 | 2.82 | Rb 42% | 1.54 | 1.29 | 1.89 | 1.57 |
| 38 | 2.86 | F 41% | 1.74 | 1.30 | 1.71 | 1.58 |
| 39 | 2.91 | F 36% | 1.63 | 1.36 | 1.51 | 1.50 |
| 40 | 3.00 | Rb 37% | 1.38 | 1.43 | 2.01 | 1.61 |
| 41 | 3.09 | F 33% | 1.06 | 0.99 | 1.23 | 1.10 |
| 42 | 3.12 | F 48% | 1.79 | 0.84 | 0.86 | 1.16 |
| 43 | 3.20 | Rb 29% | 1.10 | 1.14 | 1.77 | 1.34 |
| 44 | 3.24 | Ca 43% | 0.93 | 0.53 | 1.18 | 0.88 |
| 45 | 3.27 | F 32% | 1.41 | 1.13 | 1.25 | 1.27 |
| 46 | 3.30 | F 36% | 1.62 | 1.38 | 1.41 | 1.47 |
| 47 | 3.38 | F 41% | 0.97 | 1.19 | 1.29 | 1.15 |
| 48 | 3.45 | F 61% | 2.06 | 1.62 | 2.15 | 1.94 |
| 49 | 3.48 | Ca 40% | 1.13 | 1.14 | 1.40 | 1.22 |
| 50 | 3.51 | F 36% | 1.73 | 1.25 | 2.00 | 1.66 |
| 51 | 3.59 | F 46% | 1.29 | 0.88 | 1.59 | 1.25 |
| 52 | 3.64 | F 45% | 1.32 | 1.29 | 1.75 | 1.46 |
| 53 | 3.67 | F 57% | 2.05 | 1.88 | 2.82 | 2.25 |
| 54 | 3.76 | F 41% | 1.42 | 0.95 | 1.72 | 1.36 |
| 55 | 3.80 | F 42% | 1.29 | 0.71 | 1.19 | 1.06 |
| 56 | 3.85 | F 39% | 1.70 | 1.38 | 1.65 | 1.58 |
| 57 | 3.87 | Ca 48% | 0.62 | 0.99 | 1.40 | 1.00 |
| 58 | 4.04 | F 50% | 1.13 | 1.01 | 1.29 | 1.15 |
| 59 | 4.08 | F 52% | 2.89 | 0.54 | 0.90 | 1.44 |
| 60 | 4.18 | F 46% | 1.36 | 1.22 | 2.03 | 1.54 |
| 61 | 4.27 | F 43% | 2.31 | 1.57 | 1.78 | 1.89 |
| 62 | 4.30 | F 52% | 1.99 | 1.07 | 1.28 | 1.45 |
| 63 | 4.47 | F 48% | 2.29 | 1.81 | 2.30 | 2.13 |
| 64 | 4.54 | F 49% | 1.89 | 1.29 | 1.67 | 1.62 |
| 65 | 4.56 | F 62% | 3.20 | 1.49 | 1.56 | 2.08 |
| 66 | 4.65 | F 60% | 1.41 | 1.41 | 1.47 | 1.43 |
| 67 | 4.71 | F 53% | 1.39 | 1.78 | 2.04 | 1.74 |
| 68 | 4.77 | F 65% | 2.60 | 1.28 | 2.17 | 2.01 |
| 69 | 4.80 | F 66% | 2.53 | 1.34 | 1.89 | 1.92 |
| 70 | 4.88 | F 54% | 2.65 | 1.03 | 2.02 | 1.90 |
| 71 | 4.93 | F 51% | 1.87 | 1.54 | 1.66 | 1.69 |
| 72 | 4.98 | F 68% | 2.21 | 1.87 | 2.38 | 2.15 |
| 73 | 5.03 | F 73% | 1.93 | 2.17 | 2.25 | 2.12 |
| 74 | 5.08 | F 63% | 2.14 | 1.67 | 2.56 | 2.12 |
| 75 | 5.18 | F 68% | 1.51 | 1.03 | 1.55 | 1.36 |
| 76 | 5.22 | F 70% | 1.47 | 1.75 | 1.73 | 1.65 |
| 77 | 5.25 | F 65% | 1.69 | 1.81 | 2.16 | 1.88 |
| 78 | 5.28 | F 73% | 1.91 | 2.30 | 2.10 | 2.10 |
| 79 | 5.33 | F 71% | 1.67 | 2.50 | 1.81 | 1.99 |
| 80 | 5.38 | F 58% | 1.81 | 1.41 | 1.74 | 1.66 |
| 81 | 5.48 | F 71% | 1.78 | 1.28 | 1.57 | 1.54 |
| 82 | 5.57 | F 65% | 1.72 | 2.00 | 1.82 | 1.85 |
| 83 | 5.62 | F 77% | 1.42 | 1.98 | 2.51 | 1.97 |
| 84 | 5.70 | F 79% | 1.51 | 1.59 | 2.27 | 1.79 |
| 85 | 5.77 | F 80% | 1.26 | 1.20 | 1.57 | 1.34 |
| 86 | 5.81 | F 73% | 1.76 | 1.27 | 1.59 | 1.54 |
| 87 | 5.89 | F 76% | 1.21 | 0.99 | 1.32 | 1.17 |
| 88 | 5.94 | F 71% | 1.73 | 1.72 | 1.61 | 1.69 |
| 89 | 6.16 | F 77% | 1.84 | 1.31 | 1.51 | 1.55 |
| 90 | 6.25 | F 80% | 1.67 | 1.28 | 1.21 | 1.39 |
| 91 | 6.31 | F 85% | 1.16 | 0.70 | 0.94 | 0.94 |
| 92 | 6.42 | F 88% | 1.15 | 0.57 | 1.22 | 0.98 |
| 93 | 6.52 | F 81% | 1.49 | 0.38 | 1.12 | 1.00 |
| 94 | 6.56 | F 83% | 1.48 | 0.81 | 1.44 | 1.24 |
| 95 | 6.61 | F 72% | 0.67 | 0.79 | 2.00 | 1.15 |
| 96 | 6.64 | F 72% | 1.32 | 0.41 | 1.32 | 1.02 |
| 97 | 6.71 | F 81% | 1.61 | 0.84 | 1.70 | 1.38 |
| 98 | 6.83 | F 72% | 1.47 | 1.16 | 1.65 | 1.43 |
| 99 | 6.94 | F 82% | 1.32 | 1.31 | 1.30 | 1.31 |
| 100 | 6.99 | F 82% | 1.75 | 1.58 | 1.50 | 1.61 |
| 101 | 7.11 | F 84% | 1.55 | 2.45 | 1.13 | 1.71 |
| 102 | 7.19 | F 73% | 1.52 | 1.14 | 1.59 | 1.42 |
| 103 | 7.27 | F 84% | 1.01 | 1.60 | 0.93 | 1.18 |
| 104 | 7.36 | F 73% | 1.44 | 1.39 | 1.17 | 1.33 |
| 105 | 7.41 | F 86% | 1.16 | 2.10 | 0.95 | 1.40 |
| 106 | 7.44 | F 73% | 2.01 | 1.29 | 1.07 | 1.46 |
| 107 | 7.46 | F 81% | 1.26 | 1.47 | 1.12 | 1.28 |
| 108 | 7.55 | F 80% | 1.26 | 1.73 | 1.55 | 1.51 |
| 109 | 7.62 | F 75% | 2.08 | 1.48 | 1.24 | 1.60 |
| 110 | 7.71 | F 80% | 1.48 | 1.72 | 1.49 | 1.56 |
| 111 | 7.71 | F 70% | 1.48 | 1.72 | 1.49 | 1.56 |
| 112 | 7.86 | F 77% | 1.57 | 1.38 | 1.76 | 1.57 |
| 113 | 7.93 | F 74% | 0.97 | 2.10 | 1.55 | 1.54 |
| 114 | 8.00 | F 87% | 0.49 | 2.27 | 2.01 | 1.59 |
| 115 | 8.02 | F 75% | 0.87 | 2.15 | 1.49 | 1.51 |
| 116 | 8.11 | F 77% | 1.06 | 1.71 | 1.85 | 1.54 |
| 117 | 8.17 | F 95% | 0.52 | 2.19 | 2.39 | 1.70 |
| 118 | 8.20 | F 75% | 0.84 | 1.79 | 1.41 | 1.34 |
| 119 | 8.22 | F 73% | 0.96 | 1.75 | 1.48 | 1.39 |
| 120 | 8.26 | F 70% | 0.87 | 1.45 | 1.69 | 1.34 |
| 121 | 8.36 | F 87% | 1.34 | 1.40 | 1.08 | 1.27 |
| 122 | 8.39 | F 93% | 1.34 | 1.53 | 0.67 | 1.18 |
| 123 | 8.50 | F 86% | 1.63 | 1.68 | 0.79 | 1.37 |
| 124 | 8.54 | F 83% | 1.11 | 1.58 | 0.67 | 1.12 |
| 125 | 8.59 | F 84% | 1.40 | 1.88 | 1.11 | 1.46 |
| 126 | 8.67 | F 83% | 1.14 | 1.73 | 1.03 | 1.30 |
| 127 | 8.80 | F 67% | 1.42 | 1.53 | 1.00 | 1.32 |
| 128 | 8.91 | F 72% | 1.15 | 1.57 | 1.38 | 1.37 |
| 129 | 8.93 | F 65% | 1.67 | 1.26 | 1.07 | 1.33 |
| 130 | 9.05 | F 79% | 1.43 | 1.37 | 1.33 | 1.38 |
| 131 | 9.10 | F 70% | 1.24 | 1.59 | 0.89 | 1.24 |
| 132 | 9.14 | F 83% | 1.61 | 2.05 | 0.71 | 1.46 |
| 133 | 9.20 | F 72% | 1.42 | 1.33 | 0.99 | 1.25 |
| 134 | 9.25 | F 81% | 1.44 | 1.19 | 1.08 | 1.24 |
| 135 | 9.29 | F 76% | 1.63 | 1.53 | 0.76 | 1.30 |
| 136 | 9.43 | F 78% | 1.22 | 1.48 | 0.82 | 1.17 |
| 137 | 9.50 | F 87% | 1.54 | 1.30 | 0.54 | 1.13 |
| 138 | 9.55 | F 76% | 1.14 | 1.84 | 1.01 | 1.33 |
| 139 | 9.62 | F 69% | 0.92 | 1.56 | 1.35 | 1.28 |
| 140 | 9.66 | F 63% | 0.68 | 2.70 | 2.67 | 2.02 |
| 141 | 9.75 | F 60% | 0.49 | 2.71 | 2.90 | 2.03 |
| 142 | 9.78 | F 86% | 1.34 | 1.51 | 1.07 | 1.30 |
| 143 | 9.93 | F 75% | 0.93 | 1.47 | 1.07 | 1.16 |
| 144 | 10.02 | F 79% | 1.00 | 1.56 | 1.03 | 1.20 |
| 145 | 10.07 | F 79% | 1.33 | 1.71 | 0.61 | 1.22 |
| 146 | 10.09 | F 77% | 1.33 | 1.58 | 1.23 | 1.38 |
| 147 | 10.10 | F 71% | 1.27 | 1.77 | 0.64 | 1.22 |
| 148 | 10.22 | F 65% | 1.48 | 1.97 | 0.44 | 1.30 |
| 149 | 10.27 | F 87% | 1.06 | 1.27 | 1.26 | 1.20 |
| 150 | 10.32 | F 88% | 0.92 | 1.13 | 1.11 | 1.05 |
| 151 | 10.53 | F 76% | 0.98 | 1.46 | 1.70 | 1.38 |
| 152 | 10.62 | F 72% | 0.87 | 1.44 | 1.30 | 1.20 |
| 153 | 10.72 | F 73% | 0.78 | 1.44 | 0.74 | 0.99 |
| 154 | 10.79 | F 75% | 1.02 | 1.45 | 0.69 | 1.05 |
| 155 | 10.83 | F 68% | 0.86 | 1.46 | 0.52 | 0.95 |
| 156 | 10.88 | F 68% | 1.03 | 1.32 | 0.56 | 0.97 |
| 157 | 10.90 | F 73% | 1.05 | 1.46 | 0.79 | 1.10 |
| 158 | 11.03 | F 76% | 1.13 | 1.41 | 0.65 | 1.06 |
| 159 | 11.11 | F 66% | 1.04 | 1.19 | 1.17 | 1.13 |
| 160 | 11.21 | F 65% | 0.86 | 1.58 | 1.18 | 1.21 |
| 161 | 11.33 | F 78% | 1.23 | 1.34 | 1.36 | 1.31 |
| 162 | 11.48 | F 84% | 1.15 | 1.00 | 1.41 | 1.19 |
| 163 | 11.77 | F 85% | 1.01 | 1.07 | 1.72 | 1.27 |
| 164 | 11.89 | F 79% | 1.01 | 0.83 | 1.22 | 1.02 |
| 165 | 11.94 | F 81% | 1.25 | 0.94 | 1.29 | 1.16 |
| 166 | 12.00 | F 61% | 0.99 | 0.92 | 0.48 | 0.80 |
| 167 | 12.28 | F 72% | 0.90 | 1.04 | 1.44 | 1.13 |
| 168 | 12.70 | F 63% | 0.99 | 1.18 | 0.96 | 1.04 |
| 169 | 12.83 | F 64% | 0.95 | 1.17 | 1.18 | 1.10 |
| 170 | 12.90 | F 64% | 0.79 | 1.34 | 1.29 | 1.14 |
| 171 | 13.00 | F 60% | 0.95 | 1.11 | 1.06 | 1.04 |
| 172 | 13.34 | F 60% | 0.89 | 0.89 | 1.22 | 1.00 |
| 173 | 14.38 | F 99% | 0.25 | 0.11 | 0.70 | 0.35 |
| 174 | 14.77 | F 98% | 0.42 | 0.21 | 0.69 | 0.44 |
| 175 | 15.22 | F 98% | 0.31 | 0.05 | 0.77 | 0.38 |
| 176 | 15.48 | F 99% | 0.42 | 0.08 | 0.63 | 0.38 |
| 177 | 15.80 | F 85% | 0.38 | 0.13 | 0.77 | 0.43 |
| 178 | 16.05 | F 85% | 0.46 | 0.21 | 0.77 | 0.48 |
| 179 | 16.33 | F 85% | 0.33 | 0.11 | 0.68 | 0.37 |
| 180 | 16.85 | F 85% | 0.39 | 0.16 | 0.61 | 0.39 |

Over the whole mesh, with the branches numbered by frequency at each wave vector:

| Branch | Range (THz) | Mean γ | Its standard deviation | Heat capacity at 300 K (k) | Mostly |
| --- | --- | --- | --- | --- | --- |
| 1 | 0.31 to 0.89 | −3.39 | 2.02 | 0.999 | Au 61% |
| 2 | 0.33 to 0.92 | −2.95 | 1.96 | 0.999 | Au 67% |
| 3 | 0.51 to 0.98 | −2.14 | 2.26 | 0.998 | Au 68% |
| 4 | 0.57 to 1.03 | −1.40 | 1.80 | 0.998 | Au 67% |
| 5 | 0.71 to 1.30 | 2.20 | 1.42 | 0.997 | Au 65% |
| 6 | 0.84 to 1.34 | 1.85 | 0.87 | 0.997 | Au 69% |
| 7 | 0.93 to 1.43 | 1.17 | 0.44 | 0.997 | Au 60% |
| 8 | 1.06 to 1.51 | 1.14 | 0.44 | 0.996 | Au 66% |
| 9 | 1.12 to 1.56 | 1.30 | 0.69 | 0.996 | Au 65% |
| 10 | 1.15 to 1.62 | 1.24 | 0.54 | 0.996 | Au 62% |
| 11 | 1.18 to 1.65 | 1.53 | 0.49 | 0.995 | Au 64% |
| 12 | 1.26 to 1.69 | 1.39 | 0.48 | 0.995 | Au 64% |
| 13 | 1.29 to 1.75 | 1.24 | 0.37 | 0.995 | Au 46% |
| 14 | 1.33 to 1.82 | 1.03 | 0.41 | 0.994 | Au 34% |
| 15 | 1.40 to 1.99 | 1.41 | 0.37 | 0.993 | Rb 56% |
| 16 | 1.48 to 2.13 | 1.22 | 0.30 | 0.992 | Rb 50% |
| 17 | 1.54 to 2.18 | 1.19 | 0.30 | 0.992 | Rb 50% |
| 18 | 1.58 to 2.25 | 1.34 | 0.26 | 0.991 | Rb 51% |
| 19 | 1.66 to 2.33 | 1.64 | 0.40 | 0.991 | Rb 55% |
| 20 | 1.71 to 2.37 | 1.74 | 0.35 | 0.990 | Rb 58% |
| 21 | 1.76 to 2.41 | 1.73 | 0.29 | 0.990 | Rb 58% |
| 22 | 1.78 to 2.48 | 1.61 | 0.35 | 0.989 | Rb 56% |
| 23 | 1.92 to 2.68 | 1.47 | 0.28 | 0.988 | Rb 55% |
| 24 | 1.99 to 2.74 | 1.45 | 0.35 | 0.987 | Rb 52% |
| 25 | 2.05 to 2.82 | 1.39 | 0.52 | 0.987 | Rb 52% |
| 26 | 2.15 to 2.85 | 1.37 | 0.50 | 0.986 | Rb 54% |
| 27 | 2.18 to 2.88 | 1.42 | 0.57 | 0.986 | Rb 52% |
| 28 | 2.24 to 2.94 | 1.59 | 0.45 | 0.985 | Rb 52% |
| 29 | 2.28 to 3.03 | 1.51 | 0.40 | 0.984 | Rb 49% |
| 30 | 2.38 to 3.07 | 1.48 | 0.17 | 0.984 | Rb 50% |
| 31 | 2.41 to 3.16 | 1.35 | 0.24 | 0.983 | Rb 40% |
| 32 | 2.47 to 3.23 | 1.36 | 0.24 | 0.982 | Rb 41% |
| 33 | 2.55 to 3.29 | 1.35 | 0.31 | 0.981 | Rb 39% |
| 34 | 2.60 to 3.36 | 1.25 | 0.25 | 0.980 | Rb 35% |
| 35 | 2.65 to 3.49 | 1.19 | 0.32 | 0.979 | F 35% |
| 36 | 2.72 to 3.54 | 1.21 | 0.30 | 0.979 | F 36% |
| 37 | 2.80 to 3.60 | 1.22 | 0.29 | 0.978 | F 37% |
| 38 | 2.85 to 3.67 | 1.10 | 0.43 | 0.977 | F 38% |
| 39 | 2.90 to 3.75 | 1.27 | 0.32 | 0.976 | F 39% |
| 40 | 2.96 to 3.81 | 1.34 | 0.24 | 0.975 | F 40% |
| 41 | 3.01 to 3.87 | 1.39 | 0.25 | 0.975 | F 41% |
| 42 | 3.07 to 3.92 | 1.35 | 0.26 | 0.974 | F 42% |
| 43 | 3.10 to 3.97 | 1.32 | 0.26 | 0.973 | F 44% |
| 44 | 3.15 to 4.02 | 1.33 | 0.24 | 0.972 | F 44% |
| 45 | 3.24 to 4.07 | 1.35 | 0.25 | 0.972 | F 47% |
| 46 | 3.27 to 4.10 | 1.35 | 0.26 | 0.971 | F 48% |
| 47 | 3.34 to 4.12 | 1.53 | 0.25 | 0.970 | F 53% |
| 48 | 3.41 to 4.16 | 1.55 | 0.25 | 0.969 | F 54% |
| 49 | 3.48 to 4.22 | 1.48 | 0.23 | 0.968 | F 52% |
| 50 | 3.56 to 4.25 | 1.44 | 0.23 | 0.967 | F 50% |
| 51 | 3.59 to 4.28 | 1.40 | 0.23 | 0.967 | F 49% |
| 52 | 3.63 to 4.32 | 1.42 | 0.22 | 0.966 | F 51% |
| 53 | 3.66 to 4.47 | 1.46 | 0.24 | 0.965 | F 52% |
| 54 | 3.71 to 4.53 | 1.36 | 0.24 | 0.964 | F 48% |
| 55 | 3.78 to 4.57 | 1.43 | 0.29 | 0.963 | F 47% |
| 56 | 3.83 to 4.61 | 1.40 | 0.21 | 0.962 | F 47% |
| 57 | 3.91 to 4.65 | 1.42 | 0.26 | 0.961 | F 48% |
| 58 | 3.97 to 4.69 | 1.41 | 0.22 | 0.960 | F 48% |
| 59 | 4.06 to 4.77 | 1.57 | 0.24 | 0.958 | F 48% |
| 60 | 4.12 to 4.81 | 1.63 | 0.19 | 0.957 | F 48% |
| 61 | 4.16 to 4.91 | 1.56 | 0.15 | 0.956 | F 53% |
| 62 | 4.21 to 4.97 | 1.60 | 0.18 | 0.955 | F 56% |
| 63 | 4.31 to 5.02 | 1.63 | 0.22 | 0.953 | F 56% |
| 64 | 4.42 to 5.09 | 1.57 | 0.24 | 0.952 | F 57% |
| 65 | 4.49 to 5.17 | 1.52 | 0.26 | 0.951 | F 58% |
| 66 | 4.56 to 5.24 | 1.50 | 0.28 | 0.949 | F 60% |
| 67 | 4.63 to 5.29 | 1.56 | 0.25 | 0.948 | F 59% |
| 68 | 4.75 to 5.32 | 1.55 | 0.26 | 0.947 | F 63% |
| 69 | 4.80 to 5.37 | 1.64 | 0.29 | 0.946 | F 62% |
| 70 | 4.86 to 5.45 | 1.57 | 0.35 | 0.944 | F 64% |
| 71 | 4.91 to 5.51 | 1.58 | 0.33 | 0.943 | F 64% |
| 72 | 4.97 to 5.54 | 1.56 | 0.29 | 0.942 | F 63% |
| 73 | 5.02 to 5.61 | 1.60 | 0.31 | 0.941 | F 62% |
| 74 | 5.05 to 5.68 | 1.53 | 0.33 | 0.940 | F 62% |
| 75 | 5.14 to 5.71 | 1.47 | 0.28 | 0.938 | F 63% |
| 76 | 5.20 to 5.81 | 1.40 | 0.25 | 0.937 | F 61% |
| 77 | 5.23 to 5.84 | 1.44 | 0.23 | 0.936 | F 63% |
| 78 | 5.29 to 5.94 | 1.45 | 0.32 | 0.934 | F 61% |
| 79 | 5.33 to 5.97 | 1.41 | 0.30 | 0.933 | F 60% |
| 80 | 5.42 to 6.02 | 1.39 | 0.26 | 0.931 | F 62% |
| 81 | 5.51 to 6.20 | 1.55 | 0.18 | 0.929 | F 70% |
| 82 | 5.57 to 6.26 | 1.56 | 0.22 | 0.927 | F 69% |
| 83 | 5.62 to 6.34 | 1.50 | 0.21 | 0.926 | F 71% |
| 84 | 5.70 to 6.39 | 1.46 | 0.22 | 0.924 | F 72% |
| 85 | 5.76 to 6.48 | 1.46 | 0.16 | 0.923 | F 72% |
| 86 | 5.81 to 6.51 | 1.38 | 0.16 | 0.922 | F 71% |
| 87 | 5.89 to 6.55 | 1.34 | 0.10 | 0.920 | F 72% |
| 88 | 5.94 to 6.60 | 1.34 | 0.15 | 0.918 | F 74% |
| 89 | 6.11 to 6.64 | 1.30 | 0.18 | 0.917 | F 76% |
| 90 | 6.15 to 6.68 | 1.32 | 0.13 | 0.915 | F 77% |
| 91 | 6.32 to 6.72 | 1.22 | 0.15 | 0.914 | F 79% |
| 92 | 6.39 to 6.76 | 1.19 | 0.12 | 0.913 | F 79% |
| 93 | 6.46 to 6.82 | 1.20 | 0.14 | 0.911 | F 78% |
| 94 | 6.50 to 6.89 | 1.23 | 0.12 | 0.910 | F 77% |
| 95 | 6.56 to 6.93 | 1.21 | 0.14 | 0.908 | F 77% |
| 96 | 6.63 to 7.03 | 1.27 | 0.15 | 0.907 | F 76% |
| 97 | 6.67 to 7.08 | 1.32 | 0.10 | 0.905 | F 77% |
| 98 | 6.74 to 7.10 | 1.32 | 0.10 | 0.904 | F 78% |
| 99 | 6.87 to 7.13 | 1.33 | 0.11 | 0.901 | F 79% |
| 100 | 6.92 to 7.17 | 1.39 | 0.13 | 0.900 | F 78% |
| 101 | 7.00 to 7.23 | 1.38 | 0.14 | 0.898 | F 77% |
| 102 | 7.04 to 7.31 | 1.38 | 0.18 | 0.897 | F 76% |
| 103 | 7.12 to 7.34 | 1.31 | 0.11 | 0.895 | F 78% |
| 104 | 7.19 to 7.39 | 1.28 | 0.11 | 0.894 | F 77% |
| 105 | 7.23 to 7.43 | 1.30 | 0.12 | 0.892 | F 75% |
| 106 | 7.28 to 7.48 | 1.34 | 0.13 | 0.891 | F 76% |
| 107 | 7.40 to 7.53 | 1.32 | 0.10 | 0.889 | F 76% |
| 108 | 7.45 to 7.60 | 1.36 | 0.11 | 0.887 | F 77% |
| 109 | 7.53 to 7.66 | 1.38 | 0.15 | 0.886 | F 77% |
| 110 | 7.56 to 7.73 | 1.38 | 0.13 | 0.884 | F 77% |
| 111 | 7.61 to 7.81 | 1.34 | 0.15 | 0.883 | F 77% |
| 112 | 7.64 to 7.96 | 1.39 | 0.14 | 0.881 | F 76% |
| 113 | 7.68 to 7.99 | 1.38 | 0.13 | 0.879 | F 76% |
| 114 | 7.77 to 8.04 | 1.41 | 0.11 | 0.877 | F 77% |
| 115 | 7.80 to 8.10 | 1.35 | 0.10 | 0.876 | F 75% |
| 116 | 7.86 to 8.16 | 1.34 | 0.10 | 0.874 | F 77% |
| 117 | 7.91 to 8.20 | 1.37 | 0.13 | 0.872 | F 77% |
| 118 | 7.98 to 8.27 | 1.39 | 0.12 | 0.870 | F 79% |
| 119 | 8.08 to 8.31 | 1.34 | 0.13 | 0.868 | F 81% |
| 120 | 8.12 to 8.37 | 1.37 | 0.10 | 0.866 | F 81% |
| 121 | 8.27 to 8.45 | 1.32 | 0.11 | 0.863 | F 79% |
| 122 | 8.37 to 8.50 | 1.34 | 0.12 | 0.861 | F 80% |
| 123 | 8.41 to 8.54 | 1.41 | 0.12 | 0.860 | F 82% |
| 124 | 8.46 to 8.61 | 1.38 | 0.11 | 0.858 | F 80% |
| 125 | 8.53 to 8.68 | 1.38 | 0.09 | 0.856 | F 80% |
| 126 | 8.61 to 8.77 | 1.42 | 0.10 | 0.854 | F 81% |
| 127 | 8.67 to 8.82 | 1.38 | 0.08 | 0.852 | F 79% |
| 128 | 8.71 to 8.90 | 1.44 | 0.12 | 0.850 | F 79% |
| 129 | 8.75 to 8.97 | 1.39 | 0.09 | 0.848 | F 77% |
| 130 | 8.82 to 9.06 | 1.41 | 0.09 | 0.847 | F 78% |
| 131 | 8.86 to 9.12 | 1.42 | 0.08 | 0.845 | F 76% |
| 132 | 8.94 to 9.17 | 1.42 | 0.08 | 0.842 | F 73% |
| 133 | 9.00 to 9.25 | 1.38 | 0.09 | 0.840 | F 73% |
| 134 | 9.06 to 9.31 | 1.40 | 0.10 | 0.838 | F 77% |
| 135 | 9.13 to 9.38 | 1.40 | 0.10 | 0.835 | F 79% |
| 136 | 9.18 to 9.51 | 1.42 | 0.11 | 0.833 | F 76% |
| 137 | 9.21 to 9.55 | 1.38 | 0.12 | 0.831 | F 78% |
| 138 | 9.27 to 9.70 | 1.38 | 0.20 | 0.829 | F 77% |
| 139 | 9.33 to 9.78 | 1.36 | 0.11 | 0.827 | F 76% |
| 140 | 9.41 to 9.86 | 1.38 | 0.14 | 0.825 | F 74% |
| 141 | 9.49 to 9.91 | 1.39 | 0.10 | 0.823 | F 75% |
| 142 | 9.54 to 9.97 | 1.40 | 0.13 | 0.820 | F 72% |
| 143 | 9.63 to 10.02 | 1.34 | 0.09 | 0.817 | F 71% |
| 144 | 9.73 to 10.08 | 1.40 | 0.11 | 0.814 | F 74% |
| 145 | 9.85 to 10.13 | 1.36 | 0.15 | 0.812 | F 76% |
| 146 | 9.91 to 10.19 | 1.35 | 0.10 | 0.810 | F 76% |
| 147 | 9.95 to 10.28 | 1.32 | 0.10 | 0.808 | F 74% |
| 148 | 10.04 to 10.34 | 1.32 | 0.09 | 0.806 | F 74% |
| 149 | 10.11 to 10.38 | 1.27 | 0.09 | 0.804 | F 76% |
| 150 | 10.14 to 10.49 | 1.33 | 0.08 | 0.802 | F 76% |
| 151 | 10.24 to 10.58 | 1.31 | 0.12 | 0.799 | F 75% |
| 152 | 10.31 to 10.68 | 1.29 | 0.15 | 0.797 | F 71% |
| 153 | 10.40 to 10.72 | 1.27 | 0.15 | 0.794 | F 69% |
| 154 | 10.47 to 10.80 | 1.28 | 0.14 | 0.791 | F 71% |
| 155 | 10.56 to 10.88 | 1.33 | 0.24 | 0.788 | F 70% |
| 156 | 10.64 to 10.93 | 1.37 | 0.26 | 0.786 | F 71% |
| 157 | 10.72 to 11.02 | 1.27 | 0.18 | 0.782 | F 72% |
| 158 | 10.80 to 11.07 | 1.27 | 0.17 | 0.780 | F 73% |
| 159 | 10.86 to 11.32 | 1.21 | 0.09 | 0.775 | F 72% |
| 160 | 10.94 to 11.42 | 1.26 | 0.12 | 0.773 | F 72% |
| 161 | 11.01 to 11.66 | 1.20 | 0.17 | 0.764 | F 79% |
| 162 | 11.06 to 11.77 | 1.14 | 0.13 | 0.761 | F 79% |
| 163 | 11.15 to 11.88 | 1.02 | 0.11 | 0.758 | F 78% |
| 164 | 11.19 to 12.07 | 1.00 | 0.07 | 0.755 | F 75% |
| 165 | 11.39 to 12.20 | 1.02 | 0.10 | 0.751 | F 77% |
| 166 | 11.46 to 12.24 | 1.05 | 0.11 | 0.747 | F 75% |
| 167 | 11.57 to 12.54 | 0.97 | 0.09 | 0.739 | F 68% |
| 168 | 11.65 to 12.73 | 0.97 | 0.07 | 0.735 | F 67% |
| 169 | 12.00 to 12.89 | 0.95 | 0.07 | 0.725 | F 73% |
| 170 | 12.10 to 12.99 | 1.00 | 0.08 | 0.719 | F 69% |
| 171 | 12.21 to 13.23 | 0.95 | 0.09 | 0.710 | F 61% |
| 172 | 12.26 to 13.86 | 0.91 | 0.07 | 0.704 | F 59% |
| 173 | 13.85 to 14.46 | 0.39 | 0.01 | 0.665 | F 98% |
| 174 | 14.17 to 14.81 | 0.49 | 0.02 | 0.652 | F 98% |
| 175 | 14.51 to 15.25 | 0.37 | 0.02 | 0.639 | F 99% |
| 176 | 14.82 to 15.50 | 0.33 | 0.04 | 0.629 | F 99% |
| 177 | 15.42 to 15.79 | 0.45 | 0.02 | 0.610 | F 86% |
| 178 | 15.64 to 16.04 | 0.51 | 0.03 | 0.602 | F 86% |
| 179 | 15.70 to 16.48 | 0.39 | 0.01 | 0.595 | F 85% |
| 180 | 16.00 to 16.83 | 0.36 | 0.03 | 0.584 | F 85% |

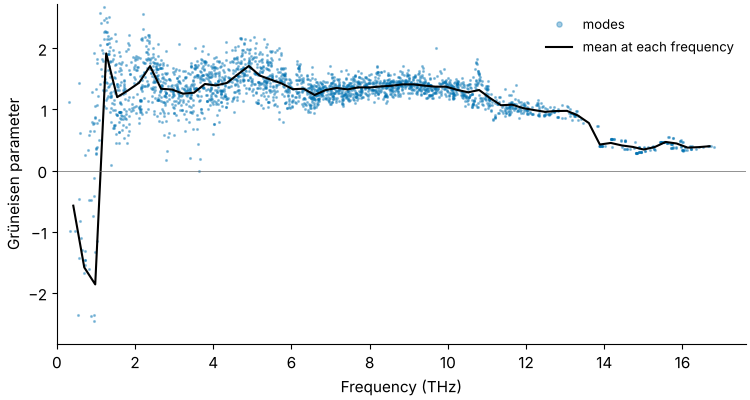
The volume Grüneisen parameters of 2,500 modes of S23 picked at random from the mesh, of which 36 lie outside the plot. A positive one softens as the crystal swells. Modes with a negative one hold 2.1% of the heat capacity at 300 K.

#### Expansion to first order

Warming at a fixed cell builds up a thermal pressure, positive in compression, whose slope with temperature is Σ c·γᵢ/V over the modes, where c is a mode's heat capacity. Letting the cell yield turns that into α = S·Σ c·γ/V. At 300 K, Cv = 2.6739 k per atom and V = 16.232 Å³ per atom, so Cv/V = 2.2744 MPa/K.

| Direction | γ, weighted by heat capacity | Thermal pressure's slope (MPa/K) | α (10⁻⁶/K) |
| --- | --- | --- | --- |
| xx | 1.255 | 2.854 | 22.56 |
| yy | 1.193 | 2.713 | 13.81 |
| zz | 1.301 | 2.959 | 20.76 |
| yz | 0.008 | 0.019 | −1.57 |
| xz | 0.011 | 0.024 | 3.52 |
| xy | −0.058 | −0.131 | −5.76 |

The first three add up to a volume coefficient of 57.1×10⁻⁶/K, and the shears are engineering strains. The tensor's principal values are 12.9, 19.8, 24.4×10⁻⁶/K. Zero-point motion alone swells the static cell by 1.00% in volume. The heat capacity at constant pressure adds T·V·α·C·α, which is 0.0579 k per atom at 300 K.

| T (K) | γ = αBV/Cv | α along a (10⁻⁶/K) | along b | along c | α volume | Volume over the static one (%) | Cp (J/(K mol of atoms)) |
| --- | --- | --- | --- | --- | --- | --- | --- |
| 30 | 0.827 | 3.55 | −2.55 | 3.45 | 4.65 | 1.005 | 2.743 |
| 40 | 1.004 | 5.16 | −1.70 | 4.99 | 8.66 | 1.011 | 4.207 |
| 50 | 1.101 | 6.81 | −0.65 | 6.50 | 12.88 | 1.022 | 5.704 |
| 75 | 1.210 | 10.74 | 2.27 | 9.95 | 23.18 | 1.067 | 9.354 |
| 100 | 1.246 | 13.93 | 5.08 | 12.75 | 31.97 | 1.137 | 12.551 |
| 125 | 1.258 | 16.34 | 7.41 | 14.90 | 38.84 | 1.226 | 15.136 |
| 150 | 1.261 | 18.11 | 9.20 | 16.52 | 44.02 | 1.329 | 17.151 |
| 200 | 1.259 | 20.38 | 11.55 | 18.67 | 50.80 | 1.568 | 19.913 |
| 250 | 1.255 | 21.69 | 12.91 | 19.94 | 54.72 | 1.833 | 21.609 |
| 300 | 1.252 | 22.48 | 13.73 | 20.74 | 57.13 | 2.113 | 22.713 |
| 350 | 1.249 | 22.99 | 14.26 | 21.26 | 58.69 | 2.403 | 23.475 |
| 400 | 1.248 | 23.34 | 14.62 | 21.61 | 59.76 | 2.699 | 24.031 |
| 450 | 1.246 | 23.59 | 14.88 | 21.87 | 60.51 | 3.000 | 24.457 |
| 500 | 1.245 | 23.77 | 15.06 | 22.05 | 61.06 | 3.304 | 24.797 |
| 600 | 1.244 | 24.00 | 15.31 | 22.30 | 61.79 | 3.918 | 25.319 |
| 700 | 1.243 | 24.15 | 15.46 | 22.46 | 62.25 | 4.539 | 25.719 |
| 800 | 1.243 | 24.25 | 15.55 | 22.56 | 62.54 | 5.163 | 26.051 |
| 900 | 1.242 | 24.31 | 15.62 | 22.63 | 62.75 | 5.789 | 26.342 |

Under 30 K the mesh is too coarse for the few modes that count. By 1000 K the strain from warming has passed 1.7% in the mean or 3% in one direction, and a theory of first order gives no value.

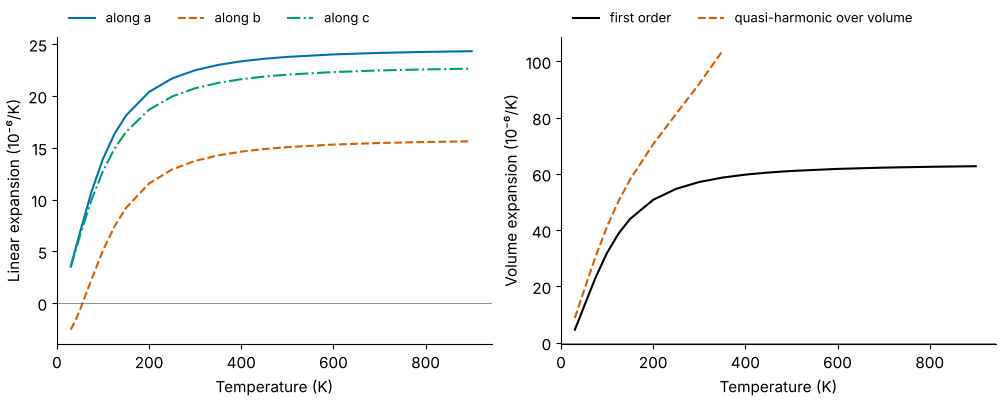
The coefficients of thermal expansion of S23, along the conventional cell's axes to first order (left) and of its volume (right). The first-order curves end before the strain from warming passes 1.7% in the mean or 3% in one direction. The quasi-harmonic curve ends where its least free energy leaves the volumes in the fit, or at 1,000 K.

#### The quasi-harmonic approximation over volume

At each of these volumes the cell's shape and the atoms were relaxed in the static potential, and the phonons were calculated again. Energies are in meV per atom, the static one being measured from the static minimum.

| Change (%) | Volume (Å³/atom) | Static energy | Static pressure (GPa) | Lowest mode (THz) | Mean (THz) | Phonons' free energy at 0 K | 300 K | 600 K | 900 K | In the fit |
| --- | --- | --- | --- | --- | --- | --- | --- | --- | --- | --- |
| −3.5 | 15.664 | 3.33 | 1.940 | 0.26i | 6.992 | 43.37 | −1.41 | −117.81 | −273.09 | no |
| −2.0 | 15.907 | 1.06 | 1.064 | 0.31 | 6.868 | 42.61 | −2.89 | −120.66 | −277.41 | yes |
| −1.0 | 16.069 | 0.26 | 0.516 | 0.31 | 6.786 | 42.10 | −3.73 | −122.16 | −279.61 | yes |
| 0.0 | 16.232 | 0.00 | 0.000 | 0.31 | 6.703 | 41.58 | −4.81 | −124.16 | −282.57 | yes |
| 1.0 | 16.394 | 0.25 | −0.482 | 0.31 | 6.621 | 41.07 | −5.98 | −126.35 | −285.81 | yes |
| 2.0 | 16.556 | 0.97 | −0.932 | 0.31 | 6.543 | 40.59 | −7.11 | −128.47 | −288.94 | yes |
| 3.5 | 16.800 | 2.86 | −1.547 | 0.29 | 6.429 | 39.88 | −8.87 | −131.79 | −293.88 | yes |
| 5.0 | 17.043 | 5.03 | −1.845 | 0.30 | 6.376 | 39.56 | −9.34 | −132.62 | −295.10 | no |
| 7.0 | 17.368 | 9.35 | −2.444 | 0.29 | 6.261 | 38.84 | −10.83 | −135.38 | −299.17 | no |
| 9.5 | 17.774 | 16.46 | −3.145 | 0.28 | 6.104 | 37.87 | −13.29 | −140.05 | −306.11 | no |

Modes that are imaginary or under 0.1 THz are left out of the sums, and take their entropy with them. So the fit uses the longest run of volumes round the static one in which a real lowest mode keeps a third of its frequency, the share that is left out changes by under 0.05%, the cell relaxed, and the results lie on smooth curves.

The static energy is fitted by a third-order Birch–Murnaghan curve, which gives the calculated pressures within 0.01 GPa, and the phonons' free energy by a parabola, which misses it at 300 K by at most 0.084 meV per atom. Their sum F is least at the equilibrium volume. There B = V·∂²F/∂V², α = (∂s/∂V)/B with s the entropy, and Cp = Cv + T·V·B·α².

| T (K) | Volume (Å³/atom) | B (GPa) | α volume (10⁻⁶/K) | The same to first order | Cp (J/(K mol of atoms)) |
| --- | --- | --- | --- | --- | --- |
| 0 | 16.3960 | 48.1 | 0.0 | 0.0 | 0.000 |
| 50 | 16.4020 | 47.2 | 18.6 | 12.9 | 5.822 |
| 75 | 16.4121 | 46.4 | 30.6 | 23.2 | 9.525 |
| 100 | 16.4268 | 45.5 | 41.3 | 32.0 | 12.760 |
| 125 | 16.4458 | 44.5 | 50.4 | 38.8 | 15.372 |
| 150 | 16.4681 | 43.5 | 58.0 | 44.0 | 17.412 |
| 200 | 16.5214 | 41.4 | 70.6 | 50.8 | 20.239 |
| 250 | 16.5844 | 39.2 | 81.4 | 54.7 | 22.043 |
| 300 | 16.6562 | 36.9 | 92.0 | 57.1 | 23.312 |
| 350 | 16.7379 | 34.5 | 103.6 | 58.7 | 24.317 |

By 400 K the least free energy has left the volumes in the fit, and no value is given.

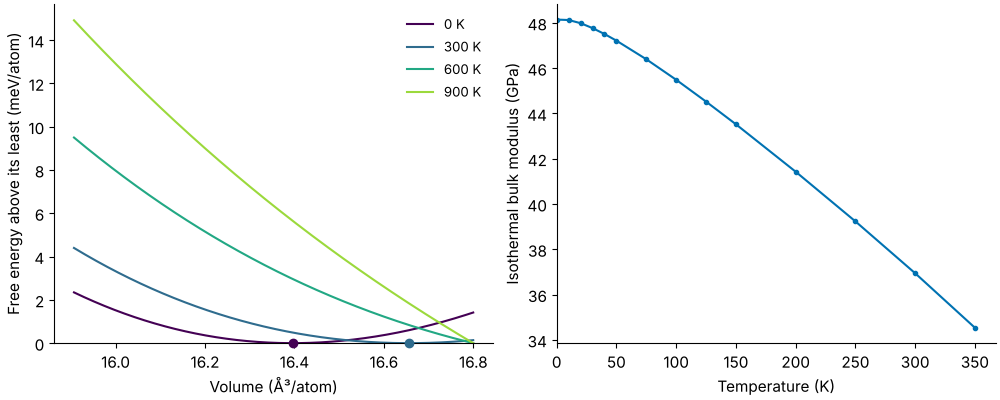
The fitted quasi-harmonic free energy of S23 against volume, each curve measured from its own lowest value, with a dot on each minimum that lies inside the range (left). The bulk modulus is the curvature at the minimum (right).

#### Error bars

The first-order calculation was repeated with a supercell of 1200 atoms, a mesh of 14×4×2 and strains of ±1.0%. Its lowest mode is 0.35 THz. At 300 K the two runs give the following.

| Run | α along a (10⁻⁶/K) | along b | along c | α volume | γ = αBV/Cv | Static B (GPa) | Cp (J/(K mol of atoms)) | Entropy (J/(K mol of atoms)) |
| --- | --- | --- | --- | --- | --- | --- | --- | --- |
| Main | 22.48 | 13.73 | 20.74 | 57.13 | 1.25 | 49.83 | 22.71 | 29.45 |
| Repeated | 24.20 | 14.39 | 19.76 | 58.52 | 1.28 | 49.82 | 22.74 | 29.46 |

The fit over volume was repeated without an outer volume.

| Fit | B (GPa) | α volume (10⁻⁶/K) |
| --- | --- | --- |
| All volumes | 36.94 | 92.04 |
| Without the smallest | 40.94 | 79.83 |

| Value | Source | Arithmetic | Change |
| --- | --- | --- | --- |
| Volume expansion, first order (10⁻⁶/K) | supercell, mesh and strain | 58.52 − 57.13 | 1.39 |
| Volume expansion, first order (10⁻⁶/K) | the two theories | 92.04 − 57.13 | 34.91 |
| Volume expansion, quasi-harmonic over volume (10⁻⁶/K) | the two theories | 57.13 − 92.04 | −34.91 |
| Volume expansion, quasi-harmonic over volume (10⁻⁶/K) | the fit's range | 79.83 − 92.04 | −12.21 |
| Grüneisen parameter, αBV/Cv | supercell, mesh and strain | 1.28 − 1.25 | 0.03 |
| Grüneisen parameter, αBV/Cv | the two theories | 34.91 × 0.0219, which is BV/Cv in 10⁶ K | 0.76 |
| Cp (J/(K mol of atoms)) | supercell, mesh and strain | 22.74 − 22.71 | 0.03 |
| Cp (J/(K mol of atoms)) | the expansion's bar | 2 × 34.94/57.13 × 0.48, which is Cp − Cv | 0.59 |
| Vibrational entropy (J/(K mol of atoms)) | supercell, mesh and strain | 29.46 − 29.45 | 0.01 |
| Static bulk modulus (GPa) | supercell, mesh and strain | 49.82 − 49.83 | −0.01 |
| Bulk modulus, quasi-harmonic over volume (GPa) | the fit's range | 40.94 − 36.94 | 4.00 |

A value's bar is the root of the sum of the squares of its changes, and at least one in the last place that is printed.

### The polymorph's values

| At 300 K | Value | Error bar | The bar covers |
| --- | --- | --- | --- |
| Volume expansion, first order (10⁻⁶/K) | 57.1 | ±34.9 | supercell, mesh and strain; the two theories |
| Volume expansion, quasi-harmonic over volume (10⁻⁶/K) | 92.0 | ±37.0 | the two theories; the fit's range |
| Grüneisen parameter, αBV/Cv | 1.25 | ±0.76 | supercell, mesh and strain; the two theories |
| Cp (J/(K mol of atoms)) | 22.71 | ±0.59 | supercell, mesh and strain; the expansion's bar |
| Vibrational entropy (J/(K mol of atoms)) | 29.45 | ±0.01 | supercell, mesh and strain |
| Static bulk modulus (GPa) | 49.8 | ±0.1 | supercell, mesh and strain |
| Bulk modulus, quasi-harmonic over volume (GPa) | 36.9 | ±4.0 | the fit's range |
| Cp (J/(g K)) | 0.536 | ±0.014 | supercell, mesh and strain; the expansion's bar |
| Debye temperature of the hot limit, from the mean square frequency (K) | 473 | not calculated | nothing |

The linear expansion of S23 at 300 K, to first order and in 10⁻⁶/K, is:

| Run | Along a | Along b | Along c | Least principal value | Middle | Greatest |
| --- | --- | --- | --- | --- | --- | --- |
| Main | 22.5 | 13.7 | 20.7 | 12.9 | 19.8 | 24.4 |
| Repeated with other settings | 24.2 | 14.4 | 19.8 | 13.7 | 19.5 | 25.4 |

As a test, six supercells were drawn from the harmonic phonons' own distribution of displacements, with zero-point motion. This is the rms force that the harmonic constants miss in them, as a share of the whole, at the first of 100, 300 and 600 K where it passes 40%. The test's supercell is smaller than the phonons', and has harmonic constants of its own. A large share need not shift an element's mean frequency much.

| T (K) | All atoms of S23 | F | K | Ca | Rb | Au |
| --- | --- | --- | --- | --- | --- | --- |
| 300 | 31% | 31% | 44% | 32% | 35% | 27% |
| 600 | 51% | 51% | 54% | 54% | 52% | 36% |

No bar covers anharmonicity beyond the quasi-harmonic level or the functional's error. For these phonons DFT's structure of S23 was relaxed afresh in the learned potential, which changed it by 1.0% in volume and up to 0.83 Å in an atom's place. The phonons are those of the result, which can differ from the search's structure too. In the learned potential S23 doesn't keep DFT's structure (Pm). Relaxed and then shaken, it falls by a further 0.6 meV per atom to a distorted one (P1), and its phonons are those of that structure. In S23 51% of the rms force at 600 K isn't harmonic, so its values at that temperature and above are rough. For K in S23 44% of the rms force isn't harmonic at 300 K, so that element's motion is rough from there. No separate long-range electric term is added to the phonons, so the splitting of longitudinal from transverse optical modes is missing at Γ and rough near it. Values above room temperature assume that the phase survives.

## Thermal conductivity of the lattice of polymorph S23

The phonons here are calculated in the learned interatomic potential that was used for the structure search.

Phonons carry heat in two ways. Each mode travels as a particle until it is scattered, which gives κ = Σ c·v·v·τ/V from its heat capacity c, group velocity v and lifetime τ. Where branches lie closer together than their widths, heat also passes between them like a wave. That second part, the coherence, comes from the terms of the Green–Kubo formula that join two different branches at one wave vector, each weighted by a Lorentzian of their difference in frequency with the sum of their widths. It is negligible in simple crystals, but its share grows with temperature, and it can dominate in large or soft cells. Both need the modes' widths, and so the cubic part of the energy.

Polymorph S23's values are those of ordering S23 (Pm, 60 atoms) alone. It stands for 100% of the weight at 300 K, which is its own and that of any other orderings that weren't calculated and are assigned to it. It is periodic, so disorder among the sites isn't included.

### Polymorph S23

The structure (60 atoms in the primitive cell) is at rest in the potential, and its harmonic constants come from a supercell of 2760 atoms.

#### How anharmonic it is

Six supercells were drawn at each temperature from the harmonic phonons' own distribution of displacements, with zero-point motion and without modes under 0.3 THz. The measure is the rms of the force that the harmonic constants miss, over the rms of the whole force. The test's supercell is smaller than the phonons', and has harmonic constants of its own. Perturbation theory is taken here to be rough where that passes 0.4.

| T (K) | All atoms | F | K | Ca | Rb | Au |
| --- | --- | --- | --- | --- | --- | --- |
| 100 | 0.215 | 0.215 | 0.246 | 0.234 | 0.224 | 0.181 |
| 300 | 0.315 | 0.312 | 0.444 | 0.321 | 0.351 | 0.268 |
| 600 | 0.507 | 0.506 | 0.539 | 0.540 | 0.520 | 0.361 |

#### Third-order force constants

Each atom of the primitive cell was moved by ±0.03 Å along each axis, together with each atom within 5.43 Å of it, in a supercell of 240 atoms. That took 88,056 supercells. From the force F on a third atom, Φ = −[F(+,+) − F(+,−) − F(−,+) + F(−,−)]/(4h²), where h is the step. The constants were kept for the 48,582 ordered sets of three atoms, the first in the primitive cell, that all lie within that range of one another. They should not depend on the order of the three, and averaging over the orders changed them by 0.67%. They should also sum to zero over any one atom, since moving the whole crystal costs nothing. The cut-off breaks that rule slightly, and restoring it changed them by 0.84%.

#### Widths

A mode decays into two others, or merges with one, at a rate given by the golden rule, and its width is that rate over 2π. The sum runs over a mesh of 99 wave vectors, of which 50 are distinct, with tetrahedra for the conservation of energy. Natural isotopes add a width that doesn't depend on temperature. Widths here are full widths in THz, and a lifetime is τ = 1/(2π × width). These are the optical modes at Γ. The rule fails for a mode that is wider than its frequency, and overstates the isotopes' width in a flat branch. No separate long-range electric term is added to the phonons, so the splitting of longitudinal from transverse optical modes is missing at Γ and rough near it.

| Mode | THz | Width at 100 K | 300 K | 600 K | From isotopes | Lifetime at 300 K (ps) |
| --- | --- | --- | --- | --- | --- | --- |
| 4 | 0.52 | 0.0133 | 0.0440 | 0.0890 | 0.0000 | 3.62 |
| 5 | 0.76 | 0.0290 | 0.0941 | 0.1900 | 0.0000 | 1.69 |
| 6 | 0.85 | 0.0052 | 0.0185 | 0.0377 | 0.0000 | 8.62 |
| 7 | 0.89 | 0.0114 | 0.0424 | 0.0870 | 0.0000 | 3.75 |
| 8 | 0.97 | 0.0090 | 0.0339 | 0.0696 | 0.0000 | 4.70 |
| 9 | 1.12 | 0.0361 | 0.1207 | 0.2443 | 0.0000 | 1.32 |
| 10 | 1.19 | 0.0434 | 0.1502 | 0.3075 | 0.0000 | 1.06 |
| 11 | 1.20 | 0.0191 | 0.0687 | 0.1404 | 0.0000 | 2.31 |
| 12 | 1.26 | 0.0324 | 0.1093 | 0.2217 | 0.0000 | 1.46 |
| 13 | 1.29 | 0.0338 | 0.1174 | 0.2388 | 0.0000 | 1.36 |
| 14 | 1.33 | 0.0211 | 0.0740 | 0.1506 | 0.0000 | 2.15 |
| 15 | 1.44 | 0.0176 | 0.0663 | 0.1368 | 0.0000 | 2.40 |
| 16 | 1.49 | 0.0204 | 0.0741 | 0.1521 | 0.0000 | 2.15 |
| 17 | 1.53 | 0.0260 | 0.0927 | 0.1892 | 0.0000 | 1.72 |
| 18 | 1.61 | 0.0325 | 0.1167 | 0.2386 | 0.0001 | 1.36 |
| 19 | 1.64 | 0.0435 | 0.1499 | 0.3050 | 0.0001 | 1.06 |
| 20 | 1.75 | 0.0282 | 0.0969 | 0.1971 | 0.0001 | 1.64 |
| 21 | 1.76 | 0.0318 | 0.1183 | 0.2426 | 0.0001 | 1.34 |
| 22 | 1.79 | 0.0255 | 0.0930 | 0.1905 | 0.0000 | 1.71 |
| 23 | 1.96 | 0.0338 | 0.1238 | 0.2540 | 0.0001 | 1.28 |
| 24 | 2.03 | 0.0430 | 0.1559 | 0.3197 | 0.0001 | 1.02 |
| 25 | 2.08 | 0.0357 | 0.1315 | 0.2700 | 0.0001 | 1.21 |
| 26 | 2.17 | 0.0349 | 0.1336 | 0.2756 | 0.0002 | 1.19 |
| 27 | 2.21 | 0.0786 | 0.2599 | 0.5262 | 0.0004 | 0.611 |
| 28 | 2.27 | 0.0495 | 0.1737 | 0.3545 | 0.0003 | 0.915 |
| 29 | 2.29 | 0.0666 | 0.2253 | 0.4578 | 0.0003 | 0.706 |
| 30 | 2.41 | 0.0606 | 0.2059 | 0.4187 | 0.0002 | 0.772 |
| 31 | 2.45 | 0.0579 | 0.2039 | 0.4162 | 0.0002 | 0.780 |
| 32 | 2.51 | 0.0344 | 0.1258 | 0.2581 | 0.0002 | 1.26 |
| 33 | 2.53 | 0.0862 | 0.2890 | 0.5861 | 0.0002 | 0.550 |
| 34 | 2.58 | 0.0433 | 0.1629 | 0.3349 | 0.0002 | 0.976 |
| 35 | 2.65 | 0.0627 | 0.2139 | 0.4348 | 0.0002 | 0.743 |
| 36 | 2.71 | 0.0591 | 0.2103 | 0.4299 | 0.0001 | 0.756 |
| 37 | 2.82 | 0.0496 | 0.1792 | 0.3667 | 0.0004 | 0.886 |
| 38 | 2.86 | 0.0520 | 0.1906 | 0.3913 | 0.0002 | 0.834 |
| 39 | 2.91 | 0.0457 | 0.1721 | 0.3542 | 0.0002 | 0.924 |
| 40 | 3.00 | 0.0675 | 0.2351 | 0.4793 | 0.0003 | 0.676 |
| 41 | 3.09 | 0.0484 | 0.1702 | 0.3480 | 0.0003 | 0.933 |
| 42 | 3.12 | 0.0608 | 0.2097 | 0.4276 | 0.0003 | 0.758 |
| 43 | 3.20 | 0.0569 | 0.2005 | 0.4096 | 0.0009 | 0.790 |
| 44 | 3.24 | 0.0371 | 0.1406 | 0.2901 | 0.0003 | 1.13 |
| 45 | 3.27 | 0.0470 | 0.1687 | 0.3455 | 0.0004 | 0.942 |
| 46 | 3.30 | 0.0609 | 0.2200 | 0.4509 | 0.0004 | 0.722 |
| 47 | 3.38 | 0.0640 | 0.2323 | 0.4766 | 0.0004 | 0.684 |
| 48 | 3.45 | 0.1558 | 0.4955 | 0.9992 | 0.0002 | 0.321 |
| 49 | 3.48 | 0.0478 | 0.1759 | 0.3617 | 0.0004 | 0.903 |
| 50 | 3.51 | 0.0774 | 0.2601 | 0.5284 | 0.0003 | 0.611 |
| 51 | 3.59 | 0.0699 | 0.2464 | 0.5036 | 0.0003 | 0.645 |
| 52 | 3.64 | 0.0971 | 0.3237 | 0.6574 | 0.0004 | 0.491 |
| 53 | 3.67 | 0.1582 | 0.5071 | 1.0236 | 0.0003 | 0.314 |
| 54 | 3.76 | 0.0650 | 0.2253 | 0.4597 | 0.0005 | 0.705 |
| 55 | 3.80 | 0.0630 | 0.2171 | 0.4430 | 0.0005 | 0.731 |
| 56 | 3.85 | 0.0694 | 0.2489 | 0.5099 | 0.0006 | 0.638 |
| 57 | 3.87 | 0.0488 | 0.1769 | 0.3640 | 0.0008 | 0.895 |
| 58 | 4.04 | 0.0725 | 0.2427 | 0.4934 | 0.0005 | 0.654 |
| 59 | 4.08 | 0.0928 | 0.3185 | 0.6492 | 0.0004 | 0.499 |
| 60 | 4.18 | 0.1088 | 0.3683 | 0.7496 | 0.0007 | 0.431 |
| 61 | 4.27 | 0.1041 | 0.3575 | 0.7288 | 0.0009 | 0.444 |
| 62 | 4.30 | 0.0966 | 0.3342 | 0.6823 | 0.0006 | 0.475 |
| 63 | 4.47 | 0.1047 | 0.3654 | 0.7471 | 0.0005 | 0.435 |
| 64 | 4.54 | 0.0923 | 0.3317 | 0.6807 | 0.0008 | 0.479 |
| 65 | 4.56 | 0.1165 | 0.3906 | 0.7949 | 0.0003 | 0.407 |
| 66 | 4.65 | 0.0858 | 0.2889 | 0.5885 | 0.0004 | 0.550 |
| 67 | 4.71 | 0.1222 | 0.3947 | 0.8001 | 0.0006 | 0.403 |
| 68 | 4.77 | 0.1390 | 0.4499 | 0.9111 | 0.0002 | 0.354 |
| 69 | 4.80 | 0.1202 | 0.3934 | 0.7982 | 0.0003 | 0.404 |
| 70 | 4.88 | 0.0995 | 0.3355 | 0.6833 | 0.0004 | 0.474 |
| 71 | 4.93 | 0.1058 | 0.3459 | 0.7019 | 0.0006 | 0.459 |
| 72 | 4.98 | 0.1349 | 0.4555 | 0.9281 | 0.0005 | 0.349 |
| 73 | 5.03 | 0.1289 | 0.4324 | 0.8801 | 0.0003 | 0.368 |
| 74 | 5.08 | 0.1379 | 0.4503 | 0.9135 | 0.0005 | 0.353 |
| 75 | 5.18 | 0.1115 | 0.3635 | 0.7377 | 0.0005 | 0.437 |
| 76 | 5.22 | 0.1385 | 0.4501 | 0.9131 | 0.0004 | 0.353 |
| 77 | 5.25 | 0.1048 | 0.3494 | 0.7111 | 0.0004 | 0.455 |
| 78 | 5.28 | 0.1464 | 0.4927 | 1.0035 | 0.0003 | 0.323 |
| 79 | 5.33 | 0.1105 | 0.3954 | 0.8116 | 0.0003 | 0.402 |
| 80 | 5.38 | 0.1383 | 0.4461 | 0.9038 | 0.0007 | 0.356 |
| 81 | 5.48 | 0.1548 | 0.5113 | 1.0394 | 0.0004 | 0.311 |
| 82 | 5.57 | 0.1254 | 0.4220 | 0.8598 | 0.0005 | 0.377 |
| 83 | 5.62 | 0.1044 | 0.3526 | 0.7192 | 0.0003 | 0.451 |
| 84 | 5.70 | 0.1014 | 0.3512 | 0.7191 | 0.0004 | 0.453 |
| 85 | 5.77 | 0.1193 | 0.3877 | 0.7869 | 0.0003 | 0.410 |
| 86 | 5.81 | 0.1286 | 0.4133 | 0.8380 | 0.0007 | 0.384 |
| 87 | 5.89 | 0.1457 | 0.4569 | 0.9242 | 0.0003 | 0.348 |
| 88 | 5.94 | 0.1309 | 0.4242 | 0.8609 | 0.0005 | 0.375 |
| 89 | 6.16 | 0.1269 | 0.4346 | 0.8900 | 0.0007 | 0.366 |
| 90 | 6.25 | 0.1174 | 0.3794 | 0.7709 | 0.0002 | 0.419 |
| 91 | 6.31 | 0.1148 | 0.3329 | 0.6667 | 0.0001 | 0.478 |
| 92 | 6.42 | 0.1424 | 0.3966 | 0.7894 | 0.0001 | 0.401 |
| 93 | 6.52 | 0.0993 | 0.3054 | 0.6167 | 0.0004 | 0.520 |
| 94 | 6.56 | 0.1284 | 0.3712 | 0.7428 | 0.0002 | 0.429 |
| 95 | 6.61 | 0.1410 | 0.4256 | 0.8565 | 0.0007 | 0.373 |
| 96 | 6.64 | 0.1109 | 0.3437 | 0.6955 | 0.0020 | 0.460 |
| 97 | 6.71 | 0.1182 | 0.3628 | 0.7338 | 0.0004 | 0.438 |
| 98 | 6.83 | 0.1044 | 0.3214 | 0.6505 | 0.0005 | 0.494 |
| 99 | 6.94 | 0.1308 | 0.4081 | 0.8295 | 0.0003 | 0.390 |
| 100 | 6.99 | 0.1136 | 0.3583 | 0.7292 | 0.0005 | 0.444 |
| 101 | 7.11 | 0.1190 | 0.3598 | 0.7254 | 0.0006 | 0.442 |
| 102 | 7.19 | 0.1052 | 0.3152 | 0.6342 | 0.0007 | 0.504 |
| 103 | 7.27 | 0.1303 | 0.3809 | 0.7639 | 0.0003 | 0.418 |
| 104 | 7.36 | 0.1469 | 0.4232 | 0.8473 | 0.0009 | 0.375 |
| 105 | 7.41 | 0.1297 | 0.3905 | 0.7861 | 0.0005 | 0.407 |
| 106 | 7.44 | 0.1791 | 0.5265 | 1.0575 | 0.0013 | 0.301 |
| 107 | 7.46 | 0.1316 | 0.3803 | 0.7621 | 0.0005 | 0.418 |
| 108 | 7.55 | 0.1452 | 0.4128 | 0.8254 | 0.0005 | 0.385 |
| 109 | 7.62 | 0.1844 | 0.5301 | 1.0621 | 0.0016 | 0.299 |
| 110 | 7.71 | 0.1495 | 0.4455 | 0.8984 | 0.0009 | 0.357 |
| 111 | 7.71 | 0.1373 | 0.4137 | 0.8366 | 0.0014 | 0.383 |
| 112 | 7.86 | 0.1513 | 0.4589 | 0.9291 | 0.0010 | 0.346 |
| 113 | 7.93 | 0.1946 | 0.5477 | 1.0932 | 0.0018 | 0.290 |
| 114 | 8.00 | 0.0962 | 0.3064 | 0.6206 | 0.0006 | 0.519 |
| 115 | 8.02 | 0.1280 | 0.3760 | 0.7542 | 0.0022 | 0.421 |
| 116 | 8.11 | 0.1405 | 0.4091 | 0.8210 | 0.0008 | 0.388 |
| 117 | 8.17 | 0.0797 | 0.2640 | 0.5377 | 0.0002 | 0.602 |
| 118 | 8.20 | 0.1753 | 0.5015 | 1.0066 | 0.0011 | 0.317 |
| 119 | 8.22 | 0.1491 | 0.4211 | 0.8417 | 0.0011 | 0.377 |
| 120 | 8.26 | 0.1505 | 0.4272 | 0.8565 | 0.0007 | 0.372 |
| 121 | 8.36 | 0.1895 | 0.5167 | 1.0305 | 0.0001 | 0.308 |
| 122 | 8.39 | 0.1073 | 0.3096 | 0.6217 | 0.0002 | 0.514 |
| 123 | 8.50 | 0.1519 | 0.4292 | 0.8563 | 0.0008 | 0.370 |
| 124 | 8.54 | 0.1218 | 0.3396 | 0.6769 | 0.0007 | 0.468 |
| 125 | 8.59 | 0.1929 | 0.5303 | 1.0539 | 0.0005 | 0.300 |
| 126 | 8.67 | 0.1708 | 0.4686 | 0.9317 | 0.0006 | 0.339 |
| 127 | 8.80 | 0.2118 | 0.5658 | 1.1205 | 0.0019 | 0.280 |
| 128 | 8.91 | 0.2074 | 0.5569 | 1.1031 | 0.0014 | 0.285 |
| 129 | 8.93 | 0.1575 | 0.4296 | 0.8559 | 0.0015 | 0.369 |
| 130 | 9.05 | 0.1736 | 0.4595 | 0.9105 | 0.0010 | 0.346 |
| 131 | 9.10 | 0.1798 | 0.4801 | 0.9506 | 0.0012 | 0.331 |
| 132 | 9.14 | 0.1225 | 0.3438 | 0.6849 | 0.0008 | 0.462 |
| 133 | 9.20 | 0.1194 | 0.3199 | 0.6339 | 0.0013 | 0.495 |
| 134 | 9.25 | 0.1345 | 0.3570 | 0.7068 | 0.0011 | 0.445 |
| 135 | 9.29 | 0.1424 | 0.3786 | 0.7491 | 0.0010 | 0.419 |
| 136 | 9.43 | 0.1425 | 0.3718 | 0.7339 | 0.0012 | 0.427 |
| 137 | 9.50 | 0.1876 | 0.4618 | 0.9042 | 0.0006 | 0.344 |
| 138 | 9.55 | 0.1773 | 0.4502 | 0.8852 | 0.0010 | 0.353 |
| 139 | 9.62 | 0.1225 | 0.3111 | 0.6115 | 0.0018 | 0.509 |
| 140 | 9.66 | 0.1082 | 0.2991 | 0.5943 | 0.0053 | 0.523 |
| 141 | 9.75 | 0.0927 | 0.2540 | 0.5040 | 0.0056 | 0.613 |
| 142 | 9.78 | 0.1766 | 0.4344 | 0.8504 | 0.0005 | 0.366 |
| 143 | 9.93 | 0.1512 | 0.3830 | 0.7530 | 0.0024 | 0.413 |
| 144 | 10.02 | 0.1625 | 0.4083 | 0.8013 | 0.0018 | 0.388 |
| 145 | 10.07 | 0.1540 | 0.3841 | 0.7530 | 0.0022 | 0.412 |
| 146 | 10.09 | 0.1428 | 0.3658 | 0.7198 | 0.0034 | 0.431 |
| 147 | 10.10 | 0.1254 | 0.3227 | 0.6353 | 0.0049 | 0.486 |
| 148 | 10.22 | 0.1293 | 0.3402 | 0.6718 | 0.0041 | 0.462 |
| 149 | 10.27 | 0.1478 | 0.3679 | 0.7208 | 0.0007 | 0.432 |
| 150 | 10.32 | 0.1590 | 0.3918 | 0.7666 | 0.0005 | 0.406 |
| 151 | 10.53 | 0.1362 | 0.3359 | 0.6574 | 0.0024 | 0.471 |
| 152 | 10.62 | 0.1471 | 0.3624 | 0.7090 | 0.0026 | 0.436 |
| 153 | 10.72 | 0.1683 | 0.4180 | 0.8187 | 0.0016 | 0.379 |
| 154 | 10.79 | 0.1711 | 0.4100 | 0.7990 | 0.0008 | 0.387 |
| 155 | 10.83 | 0.1711 | 0.4214 | 0.8242 | 0.0028 | 0.375 |
| 156 | 10.88 | 0.1312 | 0.3191 | 0.6229 | 0.0024 | 0.495 |
| 157 | 10.90 | 0.1619 | 0.3882 | 0.7563 | 0.0016 | 0.408 |
| 158 | 11.03 | 0.1391 | 0.3366 | 0.6567 | 0.0031 | 0.469 |
| 159 | 11.11 | 0.1669 | 0.3970 | 0.7725 | 0.0020 | 0.399 |
| 160 | 11.21 | 0.1927 | 0.4487 | 0.8702 | 0.0013 | 0.354 |
| 161 | 11.33 | 0.2018 | 0.4599 | 0.8892 | 0.0016 | 0.345 |
| 162 | 11.48 | 0.1965 | 0.4479 | 0.8655 | 0.0008 | 0.355 |
| 163 | 11.77 | 0.1988 | 0.4393 | 0.8448 | 0.0004 | 0.362 |
| 164 | 11.89 | 0.1962 | 0.4246 | 0.8140 | 0.0011 | 0.374 |
| 165 | 11.94 | 0.2633 | 0.5681 | 1.0885 | 0.0007 | 0.280 |
| 166 | 12.00 | 0.1592 | 0.3500 | 0.6726 | 0.0017 | 0.453 |
| 167 | 12.28 | 0.2334 | 0.5020 | 0.9611 | 0.0003 | 0.317 |
| 168 | 12.70 | 0.2841 | 0.6015 | 1.1476 | 0.0013 | 0.264 |
| 169 | 12.83 | 0.3020 | 0.6218 | 1.1812 | 0.0025 | 0.255 |
| 170 | 12.90 | 0.2639 | 0.5517 | 1.0503 | 0.0005 | 0.288 |
| 171 | 13.00 | 0.3030 | 0.6180 | 1.1721 | 0.0006 | 0.257 |
| 172 | 13.34 | 0.2810 | 0.5693 | 1.0778 | 0.0005 | 0.279 |
| 173 | 14.38 | 0.1810 | 0.3836 | 0.7337 | 0.0000 | 0.415 |
| 174 | 14.77 | 0.1493 | 0.3138 | 0.5990 | 0.0000 | 0.507 |
| 175 | 15.22 | 0.1762 | 0.3332 | 0.6227 | 0.0000 | 0.478 |
| 176 | 15.48 | 0.0994 | 0.1979 | 0.3734 | 0.0000 | 0.804 |
| 177 | 15.80 | 0.2709 | 0.5141 | 0.9590 | 0.0000 | 0.310 |
| 178 | 16.05 | 0.1567 | 0.2915 | 0.5415 | 0.0000 | 0.546 |
| 179 | 16.33 | 0.2404 | 0.4502 | 0.8369 | 0.0000 | 0.354 |
| 180 | 16.85 | 0.2061 | 0.3721 | 0.6861 | 0.0000 | 0.428 |

Over the whole mesh at 300 K, with the branches numbered by frequency and the means weighted by heat capacity:

| Branch | Mean THz | Heat capacity (kJ/(m³ K)) | Mean speed (km/s) | Mean width (THz) | Particle conductivity (mW/(m K)) |
| --- | --- | --- | --- | --- | --- |
| 1 | 0.75 | 14.0 | 0.468 | 0.0751 | 15.1 |
| 2 | 0.79 | 14.0 | 0.443 | 0.0553 | 28.0 |
| 3 | 0.88 | 14.0 | 0.423 | 0.0505 | 9.6 |
| 4 | 0.95 | 14.1 | 0.367 | 0.0532 | 5.1 |
| 5 | 1.13 | 14.1 | 0.494 | 0.0950 | 8.5 |
| 6 | 1.20 | 14.1 | 0.407 | 0.0785 | 3.6 |
| 7 | 1.26 | 14.1 | 0.430 | 0.0953 | 2.5 |
| 8 | 1.32 | 14.1 | 0.367 | 0.0767 | 2.1 |
| 9 | 1.38 | 14.1 | 0.384 | 0.0918 | 2.1 |
| 10 | 1.43 | 14.1 | 0.456 | 0.0877 | 2.7 |
| 11 | 1.48 | 14.1 | 0.379 | 0.0905 | 1.9 |
| 12 | 1.52 | 14.1 | 0.328 | 0.0880 | 1.3 |
| 13 | 1.59 | 14.1 | 0.408 | 0.1104 | 2.3 |
| 14 | 1.66 | 14.1 | 0.434 | 0.1388 | 1.7 |
| 15 | 1.79 | 14.1 | 0.468 | 0.1151 | 2.5 |
| 16 | 1.88 | 14.1 | 0.519 | 0.1487 | 2.6 |
| 17 | 1.94 | 14.1 | 0.564 | 0.1570 | 3.1 |
| 18 | 2.02 | 14.1 | 0.568 | 0.1525 | 3.0 |
| 19 | 2.08 | 14.0 | 0.543 | 0.1683 | 2.5 |
| 20 | 2.14 | 14.0 | 0.501 | 0.1731 | 2.0 |
| 21 | 2.19 | 14.0 | 0.508 | 0.1754 | 2.0 |
| 22 | 2.26 | 14.0 | 0.519 | 0.1804 | 1.9 |
| 23 | 2.36 | 14.0 | 0.656 | 0.1703 | 2.6 |
| 24 | 2.42 | 14.0 | 0.505 | 0.1732 | 1.4 |
| 25 | 2.48 | 14.0 | 0.625 | 0.1787 | 1.9 |
| 26 | 2.53 | 14.0 | 0.592 | 0.1798 | 1.8 |
| 27 | 2.58 | 14.0 | 0.567 | 0.1976 | 1.6 |
| 28 | 2.64 | 14.0 | 0.509 | 0.2023 | 1.2 |
| 29 | 2.72 | 14.0 | 0.577 | 0.2245 | 1.4 |
| 30 | 2.78 | 13.9 | 0.575 | 0.2076 | 1.7 |
| 31 | 2.85 | 13.9 | 0.640 | 0.2159 | 2.0 |
| 32 | 2.91 | 13.9 | 0.610 | 0.2278 | 1.6 |
| 33 | 2.97 | 13.9 | 0.564 | 0.2508 | 1.3 |
| 34 | 3.04 | 13.9 | 0.593 | 0.2527 | 1.4 |
| 35 | 3.12 | 13.9 | 0.571 | 0.2522 | 1.2 |
| 36 | 3.17 | 13.9 | 0.683 | 0.2500 | 1.7 |
| 37 | 3.23 | 13.9 | 0.572 | 0.2601 | 1.3 |
| 38 | 3.29 | 13.9 | 0.639 | 0.2559 | 1.6 |
| 39 | 3.36 | 13.8 | 0.690 | 0.2584 | 1.8 |
| 40 | 3.41 | 13.8 | 0.604 | 0.2675 | 1.2 |
| 41 | 3.47 | 13.8 | 0.595 | 0.2792 | 1.2 |
| 42 | 3.52 | 13.8 | 0.623 | 0.2864 | 1.2 |
| 43 | 3.57 | 13.8 | 0.657 | 0.2852 | 1.3 |
| 44 | 3.62 | 13.8 | 0.652 | 0.2815 | 1.2 |
| 45 | 3.67 | 13.8 | 0.619 | 0.2974 | 1.2 |
| 46 | 3.73 | 13.8 | 0.605 | 0.3090 | 1.2 |
| 47 | 3.78 | 13.8 | 0.652 | 0.3398 | 1.2 |
| 48 | 3.83 | 13.7 | 0.657 | 0.3356 | 1.4 |
| 49 | 3.89 | 13.7 | 0.533 | 0.3610 | 0.8 |
| 50 | 3.94 | 13.7 | 0.531 | 0.3365 | 0.8 |
| 51 | 3.99 | 13.7 | 0.576 | 0.3351 | 1.0 |
| 52 | 4.03 | 13.7 | 0.542 | 0.3179 | 1.0 |
| 53 | 4.10 | 13.7 | 0.646 | 0.3304 | 1.2 |
| 54 | 4.16 | 13.7 | 0.541 | 0.2951 | 0.8 |
| 55 | 4.21 | 13.7 | 0.580 | 0.3122 | 1.0 |
| 56 | 4.26 | 13.6 | 0.591 | 0.3057 | 1.1 |
| 57 | 4.32 | 13.6 | 0.578 | 0.3095 | 1.0 |
| 58 | 4.39 | 13.6 | 0.589 | 0.3035 | 1.4 |
| 59 | 4.47 | 13.6 | 0.598 | 0.3214 | 1.2 |
| 60 | 4.54 | 13.6 | 0.545 | 0.3455 | 1.1 |
| 61 | 4.61 | 13.5 | 0.637 | 0.3541 | 1.4 |
| 62 | 4.68 | 13.5 | 0.625 | 0.3658 | 1.2 |
| 63 | 4.76 | 13.5 | 0.557 | 0.3755 | 0.8 |
| 64 | 4.82 | 13.5 | 0.489 | 0.3788 | 0.6 |
| 65 | 4.88 | 13.5 | 0.536 | 0.3793 | 0.7 |
| 66 | 4.95 | 13.5 | 0.560 | 0.3532 | 0.9 |
| 67 | 5.02 | 13.4 | 0.514 | 0.3678 | 0.7 |
| 68 | 5.07 | 13.4 | 0.509 | 0.3674 | 0.9 |
| 69 | 5.13 | 13.4 | 0.573 | 0.3913 | 0.9 |
| 70 | 5.19 | 13.4 | 0.491 | 0.3706 | 0.6 |
| 71 | 5.24 | 13.4 | 0.459 | 0.3687 | 0.5 |
| 72 | 5.29 | 13.4 | 0.574 | 0.3629 | 1.2 |
| 73 | 5.35 | 13.3 | 0.657 | 0.3650 | 1.8 |
| 74 | 5.42 | 13.3 | 0.546 | 0.3660 | 0.8 |
| 75 | 5.48 | 13.3 | 0.535 | 0.3538 | 0.8 |
| 76 | 5.54 | 13.3 | 0.534 | 0.3483 | 0.8 |
| 77 | 5.59 | 13.3 | 0.510 | 0.3464 | 0.9 |
| 78 | 5.66 | 13.2 | 0.524 | 0.3613 | 0.9 |
| 79 | 5.73 | 13.2 | 0.504 | 0.3647 | 0.8 |
| 80 | 5.80 | 13.2 | 0.534 | 0.3802 | 0.8 |
| 81 | 5.90 | 13.2 | 0.665 | 0.3779 | 1.3 |
| 82 | 5.97 | 13.1 | 0.650 | 0.3758 | 1.2 |
| 83 | 6.03 | 13.1 | 0.526 | 0.3542 | 0.9 |
| 84 | 6.09 | 13.1 | 0.623 | 0.3561 | 1.3 |
| 85 | 6.16 | 13.1 | 0.488 | 0.3811 | 0.6 |
| 86 | 6.20 | 13.1 | 0.528 | 0.3838 | 0.9 |
| 87 | 6.28 | 13.0 | 0.507 | 0.3918 | 0.7 |
| 88 | 6.34 | 13.0 | 0.552 | 0.3914 | 0.8 |
| 89 | 6.41 | 13.0 | 0.453 | 0.3883 | 0.5 |
| 90 | 6.47 | 13.0 | 0.452 | 0.3733 | 0.5 |
| 91 | 6.54 | 13.0 | 0.363 | 0.3582 | 0.3 |
| 92 | 6.58 | 12.9 | 0.288 | 0.3602 | 0.2 |
| 93 | 6.64 | 12.9 | 0.420 | 0.3441 | 0.4 |
| 94 | 6.69 | 12.9 | 0.398 | 0.3469 | 0.4 |
| 95 | 6.74 | 12.9 | 0.419 | 0.3401 | 0.5 |
| 96 | 6.80 | 12.9 | 0.475 | 0.3434 | 0.6 |
| 97 | 6.86 | 12.8 | 0.444 | 0.3216 | 0.5 |
| 98 | 6.93 | 12.8 | 0.388 | 0.3428 | 0.4 |
| 99 | 7.01 | 12.8 | 0.414 | 0.3566 | 0.4 |
| 100 | 7.07 | 12.8 | 0.387 | 0.3543 | 0.4 |
| 101 | 7.12 | 12.7 | 0.429 | 0.3432 | 0.4 |
| 102 | 7.18 | 12.7 | 0.385 | 0.3496 | 0.3 |
| 103 | 7.24 | 12.7 | 0.364 | 0.3538 | 0.3 |
| 104 | 7.30 | 12.7 | 0.418 | 0.3571 | 0.4 |
| 105 | 7.36 | 12.6 | 0.408 | 0.3798 | 0.4 |
| 106 | 7.41 | 12.6 | 0.331 | 0.3873 | 0.2 |
| 107 | 7.47 | 12.6 | 0.329 | 0.4136 | 0.2 |
| 108 | 7.53 | 12.6 | 0.296 | 0.4158 | 0.2 |
| 109 | 7.59 | 12.6 | 0.250 | 0.4245 | 0.1 |
| 110 | 7.65 | 12.5 | 0.268 | 0.4176 | 0.1 |
| 111 | 7.69 | 12.5 | 0.355 | 0.4066 | 0.2 |
| 112 | 7.77 | 12.5 | 0.363 | 0.4006 | 0.3 |
| 113 | 7.83 | 12.5 | 0.390 | 0.4060 | 0.4 |
| 114 | 7.89 | 12.4 | 0.385 | 0.3908 | 0.3 |
| 115 | 7.94 | 12.4 | 0.385 | 0.4068 | 0.4 |
| 116 | 8.01 | 12.4 | 0.425 | 0.3856 | 0.4 |
| 117 | 8.07 | 12.4 | 0.413 | 0.3887 | 0.3 |
| 118 | 8.15 | 12.3 | 0.329 | 0.4035 | 0.2 |
| 119 | 8.21 | 12.3 | 0.326 | 0.3842 | 0.2 |
| 120 | 8.28 | 12.3 | 0.417 | 0.3741 | 0.4 |
| 121 | 8.36 | 12.2 | 0.355 | 0.3936 | 0.3 |
| 122 | 8.43 | 12.2 | 0.274 | 0.3989 | 0.2 |
| 123 | 8.49 | 12.2 | 0.397 | 0.3913 | 0.3 |
| 124 | 8.55 | 12.2 | 0.371 | 0.3818 | 0.3 |
| 125 | 8.61 | 12.1 | 0.320 | 0.4066 | 0.3 |
| 126 | 8.68 | 12.1 | 0.298 | 0.4025 | 0.3 |
| 127 | 8.74 | 12.1 | 0.308 | 0.4261 | 0.2 |
| 128 | 8.79 | 12.1 | 0.389 | 0.3970 | 0.3 |
| 129 | 8.85 | 12.0 | 0.338 | 0.4117 | 0.2 |
| 130 | 8.91 | 12.0 | 0.335 | 0.4260 | 0.2 |
| 131 | 8.97 | 12.0 | 0.377 | 0.3944 | 0.3 |
| 132 | 9.04 | 11.9 | 0.421 | 0.4097 | 0.3 |
| 133 | 9.12 | 11.9 | 0.458 | 0.3804 | 0.4 |
| 134 | 9.20 | 11.9 | 0.443 | 0.3704 | 0.4 |
| 135 | 9.27 | 11.8 | 0.456 | 0.3650 | 0.4 |
| 136 | 9.34 | 11.8 | 0.444 | 0.3623 | 0.4 |
| 137 | 9.40 | 11.8 | 0.380 | 0.3911 | 0.3 |
| 138 | 9.47 | 11.7 | 0.498 | 0.3731 | 0.5 |
| 139 | 9.53 | 11.7 | 0.489 | 0.3783 | 0.5 |
| 140 | 9.59 | 11.7 | 0.523 | 0.3694 | 0.6 |
| 141 | 9.66 | 11.7 | 0.544 | 0.3782 | 0.6 |
| 142 | 9.73 | 11.6 | 0.530 | 0.3812 | 0.6 |
| 143 | 9.83 | 11.6 | 0.468 | 0.3681 | 0.4 |
| 144 | 9.91 | 11.5 | 0.373 | 0.3719 | 0.3 |
| 145 | 9.99 | 11.5 | 0.376 | 0.3613 | 0.3 |
| 146 | 10.05 | 11.5 | 0.385 | 0.3635 | 0.3 |
| 147 | 10.12 | 11.4 | 0.524 | 0.3680 | 0.5 |
| 148 | 10.17 | 11.4 | 0.452 | 0.3920 | 0.4 |
| 149 | 10.23 | 11.4 | 0.359 | 0.3881 | 0.3 |
| 150 | 10.28 | 11.4 | 0.448 | 0.4169 | 0.4 |
| 151 | 10.37 | 11.3 | 0.430 | 0.4135 | 0.4 |
| 152 | 10.44 | 11.3 | 0.430 | 0.4024 | 0.4 |
| 153 | 10.51 | 11.3 | 0.471 | 0.3987 | 0.4 |
| 154 | 10.59 | 11.2 | 0.443 | 0.3966 | 0.4 |
| 155 | 10.69 | 11.2 | 0.450 | 0.3886 | 0.4 |
| 156 | 10.75 | 11.1 | 0.363 | 0.4003 | 0.3 |
| 157 | 10.86 | 11.1 | 0.398 | 0.3893 | 0.3 |
| 158 | 10.94 | 11.1 | 0.304 | 0.3904 | 0.2 |
| 159 | 11.07 | 11.0 | 0.516 | 0.4012 | 0.5 |
| 160 | 11.13 | 11.0 | 0.514 | 0.4166 | 0.5 |
| 161 | 11.38 | 10.8 | 0.685 | 0.4399 | 0.8 |
| 162 | 11.48 | 10.8 | 0.673 | 0.4346 | 0.8 |
| 163 | 11.57 | 10.7 | 0.616 | 0.4169 | 0.6 |
| 164 | 11.64 | 10.7 | 0.794 | 0.4329 | 0.9 |
| 165 | 11.76 | 10.6 | 0.828 | 0.4680 | 0.9 |
| 166 | 11.85 | 10.6 | 0.878 | 0.4891 | 1.3 |
| 167 | 12.08 | 10.5 | 1.134 | 0.5087 | 1.7 |
| 168 | 12.19 | 10.4 | 1.159 | 0.5365 | 1.7 |
| 169 | 12.48 | 10.3 | 1.013 | 0.5714 | 1.2 |
| 170 | 12.63 | 10.2 | 0.830 | 0.5736 | 0.8 |
| 171 | 12.89 | 10.1 | 1.331 | 0.5151 | 2.4 |
| 172 | 13.05 | 10.0 | 1.618 | 0.5267 | 3.4 |
| 173 | 14.12 | 9.4 | 0.424 | 0.3916 | 0.3 |
| 174 | 14.45 | 9.2 | 0.443 | 0.3222 | 0.4 |
| 175 | 14.80 | 9.1 | 0.517 | 0.2431 | 0.7 |
| 176 | 15.09 | 8.9 | 0.476 | 0.1774 | 0.8 |
| 177 | 15.59 | 8.6 | 0.262 | 0.3923 | 0.1 |
| 178 | 15.83 | 8.5 | 0.288 | 0.3312 | 0.1 |
| 179 | 16.00 | 8.4 | 0.664 | 0.3969 | 0.6 |
| 180 | 16.30 | 8.3 | 0.613 | 0.2820 | 0.7 |

The heat capacity comes to 2.27 MJ/(m³ K), and the last column to 0.229 W/(m K). The mean mode moves at 0.51 km/s and has a width of 0.32 THz, against a mean spacing between branches of 16.83/180 = 0.094 THz. Weighted by the particle conductivity, the median speed is 0.97 km/s, the median lifetime 0.88 ps and the median mean free path 0.83 nm.

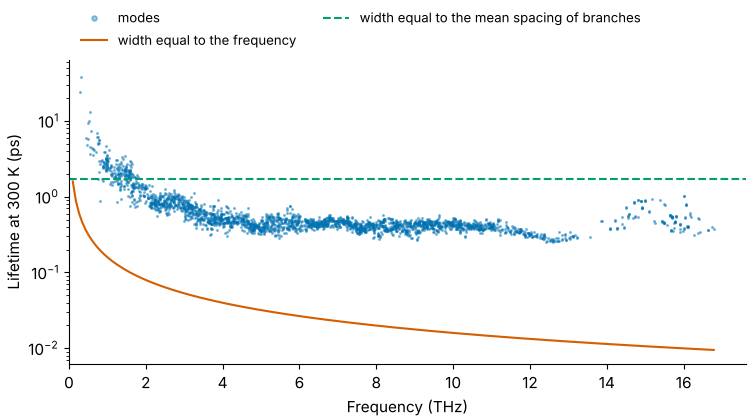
The lifetimes at 300 K of 2,500 modes of S23, picked at random from the mesh's distinct wave vectors. Modes below the dashed line overlap their neighbours, as do some above it where branches crowd. Below the solid line a mode would hardly oscillate, and none of those drawn lies there.

#### The conductivity

Conductivities are in W/(m K). x, y and z are the Cartesian axes in which the conventional cell's unit vectors are a = (−1.000, −0.013, 0.001), b = (0.013, 1.000, 0.002), c = (0.007, −0.002, −1.000).

| T (K) | xx | yy | zz | yz | xz | xy | Mean as particles | Mean between branches | Mean in total | Width ÷ frequency, capped at 100%, mean by heat capacity |
| --- | --- | --- | --- | --- | --- | --- | --- | --- | --- | --- |
| 50 | 0.453 | 2.240 | 1.217 | 0.050 | 0.061 | 0.014 | 1.222 | 0.082 | 1.303 | 0.9% |
| 100 | 0.410 | 1.546 | 0.716 | 0.016 | 0.028 | 0.004 | 0.604 | 0.287 | 0.891 | 2.0% |
| 150 | 0.469 | 1.401 | 0.677 | 0.009 | 0.020 | −0.001 | 0.421 | 0.429 | 0.849 | 3.0% |
| 200 | 0.512 | 1.325 | 0.681 | 0.007 | 0.016 | −0.004 | 0.328 | 0.511 | 0.839 | 4.0% |
| 300 | 0.558 | 1.211 | 0.693 | 0.004 | 0.012 | −0.006 | 0.229 | 0.592 | 0.821 | 5.9% |
| 400 | 0.578 | 1.126 | 0.700 | 0.003 | 0.009 | −0.006 | 0.176 | 0.626 | 0.801 | 7.8% |
| 500 | 0.589 | 1.060 | 0.702 | 0.003 | 0.007 | −0.006 | 0.142 | 0.642 | 0.784 | 9.8% |
| 600 | 0.594 | 1.007 | 0.703 | 0.002 | 0.006 | −0.006 | 0.119 | 0.649 | 0.768 | 11.7% |
| 750 | 0.596 | 0.944 | 0.702 | 0.002 | 0.004 | −0.005 | 0.096 | 0.651 | 0.747 | 14.6% |
| 900 | 0.595 | 0.893 | 0.698 | 0.001 | 0.003 | −0.004 | 0.080 | 0.649 | 0.729 | 17.5% |

At 300 K the principal values are 0.557, 0.694 and 1.21, and the terms between branches give 72% of the mean. From 300 to 600 K the mean goes as T to the power −0.10, where particles with a classical heat capacity would give −1. The value at 50 K hangs on few modes, and is the least sure.

With the heat capacity C, the mean conductivity gives the diffusivity κ/C, which sets how fast a change of temperature spreads, and the effusivity √(κC), which sets how much heat a surface takes up.

| T (K) | κ (W/(m K)) | C (MJ/(m³ K)) | Diffusivity (mm²/s) | Effusivity (W √s/(m² K)) |
| --- | --- | --- | --- | --- |
| 100 | 0.891 | 1.28 | 0.697 | 1070 |
| 300 | 0.821 | 2.27 | 0.361 | 1370 |
| 600 | 0.768 | 2.47 | 0.310 | 1380 |

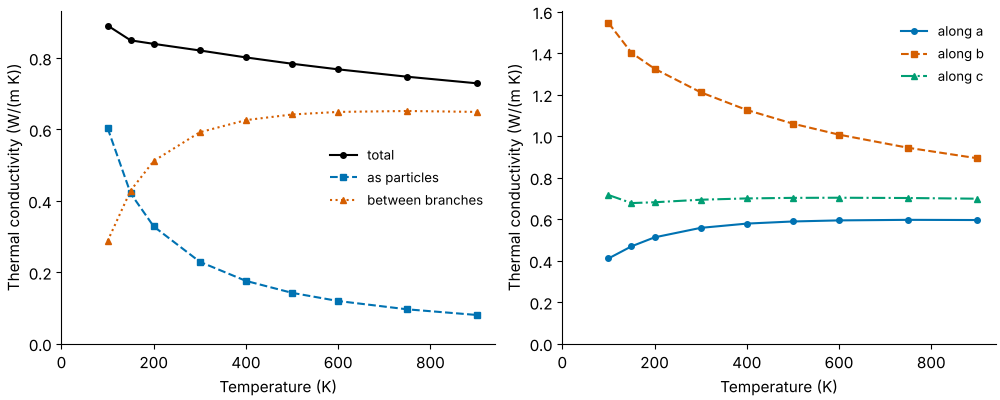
The lattice's thermal conductivity of S23, from the first run (on a mesh, with Lorentzian lines), as the mean over directions with its two parts (left), and in total along the conventional cell's axes (right).

#### Which phonons carry it

| Frequency (THz) | Particle conductivity at 300 K (mW/(m K)) |
| --- | --- |
| 0.00 to 0.84 | 59.7 |
| 0.84 to 1.69 | 31.5 |
| 1.69 to 2.53 | 24.1 |
| 2.53 to 3.37 | 19.9 |
| 3.37 to 4.21 | 17.5 |
| 4.21 to 5.06 | 11.5 |
| 5.06 to 5.90 | 12.0 |
| 5.90 to 6.74 | 8.9 |
| 6.74 to 7.58 | 5.3 |
| 7.58 to 8.43 | 3.7 |
| 8.43 to 9.27 | 4.2 |
| 9.27 to 10.11 | 5.2 |
| 10.11 to 10.95 | 4.1 |
| 10.95 to 11.80 | 6.3 |
| 11.80 to 12.64 | 6.5 |
| 12.64 to 13.48 | 4.1 |
| 13.48 to 14.32 | 1.2 |
| 14.32 to 15.17 | 1.4 |
| 15.17 to 16.01 | 0.9 |
| 16.01 to 16.85 | 1.2 |

| Mean free path up to (nm) | Share of the particle conductivity |
| --- | --- |
| 0.12 | 1.2% |
| 0.24 | 8.6% |
| 0.48 | 29.9% |
| 0.96 | 53.9% |
| 1.9 | 69.1% |
| 3.9 | 74.8% |
| 7.7 | 79.3% |
| 15 | 83.9% |
| 31 | 90.7% |
| 62 | 93.8% |

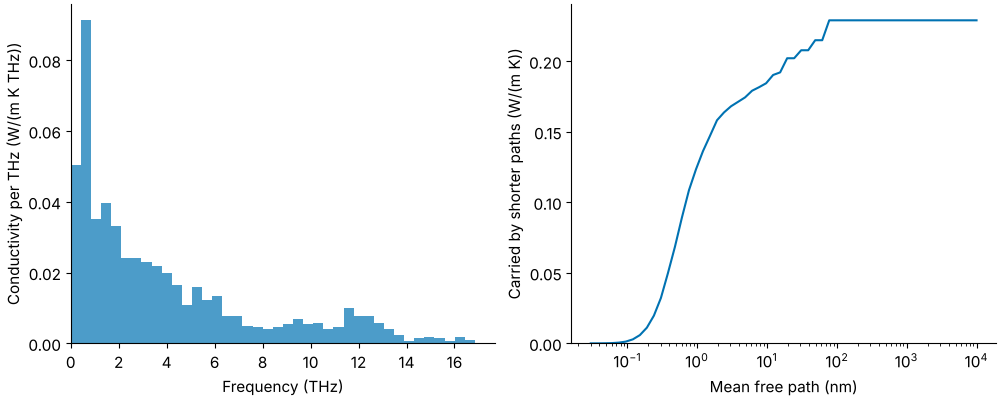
Which phonons of S23 carry the particle part of the conductivity at 300 K, by frequency (left) and accumulated over mean free path (right). Half of it comes from under 2.5 THz, and half from paths shorter than 0.83 nm.

Walls a distance L apart add a rate of about v/L to each mode. This is the mean conductivity with them, taking the terms between branches as unchanged, beside that of an isotopically pure crystal.

| T (K) | Large crystal | L = 10 nm | L = 30 nm | L = 100 nm | L = 1,000 nm | No isotopes |
| --- | --- | --- | --- | --- | --- | --- |
| 100 | 0.891 | 0.621 | 0.708 | 0.783 | 0.869 | 0.893 |
| 300 | 0.821 | 0.771 | 0.791 | 0.807 | 0.819 | 0.821 |
| 600 | 0.768 | 0.750 | 0.758 | 0.764 | 0.767 | 0.768 |

#### Convergence

At 300 K, as means over directions in W/(m K):

| Run | Wave vectors | Range of the constants (Å) | As particles | Between branches | Total |
| --- | --- | --- | --- | --- | --- |
| Main | 99 | 5.43 | 0.229 | 0.592 | 0.821 |
| Coarser mesh | 27 | 5.43 | 0.191 | 0.591 | 0.782 |
| Coarser mesh and shorter range | 27 | 4.45 | 0.194 | 0.590 | 0.784 |

The runs' differences give an error bar on the mean at 300 K. Where the finer mesh gives more, what a mesh misses is taken to go as its spacing.

| Source | Arithmetic | Change (W/(m K)) |
| --- | --- | --- |
| Mesh, carried on to an endless one | (0.821 − 0.782)/(∛(99/27) − 1) | 0.072 |
| Range of the constants | 0.784 − 0.782 | 0.002 |

The root of the sum of their squares is 0.072 W/(m K).

A finite mesh misses the longest sound waves, and relaxation times treat collisions that keep the crystal momentum as if they resisted the flow. Both tend to make the value too low, and leaving out four-phonon scattering and defects makes it too high.

### The polymorph's values

At 300 K the mean is 0.82 ± 0.07 W/(m K). That bar is the mean's alone, and covers the mesh and the range of the third-order constants, but those constants weren't tested against DFT for S23. It doesn't cover the harmonic supercell's size, four-phonon scattering, the shift of frequencies with temperature or defects, which may matter more.

At 300 K S23 conducts 0.558, 1.21 and 0.693 W/(m K) along its conventional axes a, b and c. Half of its particle part comes from mean free paths under 0.83 nm, and grains of 30 nm would bring the mean down to 0.791 W/(m K).

For these phonons DFT's structure of S23 was relaxed afresh in the learned potential, which changed it by 1.0% in volume and up to 0.83 Å in an atom's place. The phonons are those of the result, which can differ from the search's structure too. In the learned potential S23 doesn't keep DFT's structure (Pm). Relaxed and then shaken, it falls by a further 0.6 meV per atom to a distorted one (P1), and its phonons are those of that structure. In S23 51% of the rms force at 600 K isn't harmonic, so its values at that temperature and above are rough. For K in S23 44% of the rms force isn't harmonic at 300 K, so that element's motion is rough from there. No separate long-range electric term is added to the phonons, so the splitting of longitudinal from transverse optical modes is missing at Γ and rough near it. The values are for a perfect crystal, and assume that the phase survives at each temperature.



Further known sources of error: the mesh of k-points or wave vectors.

## Local structure and the atoms' vibrations of polymorph S23

The phonons here are calculated in the learned interatomic potential that was used for the structure search.

Total scattering and X-ray absorption fine structure see distances between atoms, blurred by vibration. Neighbours tend to move together, so the blur is less than their separate motions would give. For two atoms joined by the unit vector d, the mean square relative displacement is σ² = d·U₁·d + d·U₂·d − 2⟨(d·u₁)(d·u₂)⟩, where U is an atom's own mean square displacement and the last term is summed over all the phonons with their phases.

Polymorph S23's values are those of ordering S23 (Pm, 60 atoms) alone. It stands for 100% of the weight at 300 K, which is its own and that of any other orderings that weren't calculated and are assigned to it. It is periodic, so disorder among the sites isn't included.

### Polymorph S23

The phonons are the learned potential's, from a supercell of 2760 atoms and a mesh of 18×6×2 wave vectors. Distances are those of its static structure, with no thermal expansion.

#### Near contacts

Each row is a set of contacts that symmetry makes equal, in the first shell of its two elements. Two elements are listed if their shortest distance is within 1.25 times the larger of their nearest-neighbour distances. A shell ends at the widest gap in their distances that begins within 1.35 times the shortest. σ² is in Å². The last column is the share of the two atoms' separate motion at 300 K that their moving together removes.

| Pair | Length (Å) | In the primitive cell | σ² at 20 K | σ² at 100 K | σ² at 200 K | σ² at 300 K | σ² at 450 K | σ² at 600 K | Correlation |
| --- | --- | --- | --- | --- | --- | --- | --- | --- | --- |
| K–F | 2.518 | 1 | 0.0052 | 0.0057 | 0.0078 | 0.0105 | 0.0150 | 0.0196 | 61% |
| K–F | 2.590 | 1 | 0.0060 | 0.0071 | 0.0103 | 0.0143 | 0.0206 | 0.0270 | 63% |
| K–F | 2.597 | 1 | 0.0061 | 0.0071 | 0.0102 | 0.0141 | 0.0203 | 0.0267 | 49% |
| K–F | 2.612 | 1 | 0.0061 | 0.0074 | 0.0110 | 0.0153 | 0.0221 | 0.0291 | 59% |
| K–F | 2.623 | 1 | 0.0059 | 0.0069 | 0.0101 | 0.0139 | 0.0200 | 0.0262 | 41% |
| K–F | 2.664 | 1 | 0.0072 | 0.0088 | 0.0135 | 0.0189 | 0.0275 | 0.0363 | 41% |
| K–F | 2.693 | 1 | 0.0068 | 0.0095 | 0.0153 | 0.0218 | 0.0318 | 0.0421 | 43% |
| K–F | 2.713 | 1 | 0.0068 | 0.0087 | 0.0134 | 0.0189 | 0.0275 | 0.0363 | 31% |
| K–F | 2.776 | 1 | 0.0074 | 0.0097 | 0.0154 | 0.0219 | 0.0319 | 0.0422 | 26% |
| K–F | 2.782 | 1 | 0.0077 | 0.0107 | 0.0173 | 0.0247 | 0.0362 | 0.0478 | 28% |
| K–F | 2.789 | 1 | 0.0075 | 0.0105 | 0.0171 | 0.0245 | 0.0358 | 0.0474 | 25% |
| K–F | 2.789 | 1 | 0.0089 | 0.0135 | 0.0228 | 0.0330 | 0.0487 | 0.0645 | 32% |
| K–F | 2.792 | 1 | 0.0076 | 0.0100 | 0.0160 | 0.0228 | 0.0333 | 0.0440 | 24% |
| K–F | 2.849 | 1 | 0.0094 | 0.0139 | 0.0236 | 0.0341 | 0.0504 | 0.0667 | 20% |
| K–F | 2.896 | 1 | 0.0101 | 0.0152 | 0.0262 | 0.0379 | 0.0561 | 0.0743 | 16% |
| K–F | 3.331 | 1 | 0.0109 | 0.0181 | 0.0319 | 0.0466 | 0.0690 | 0.0916 | −6% |
| Ca–F | 2.186 | 1 | 0.0036 | 0.0037 | 0.0042 | 0.0052 | 0.0070 | 0.0090 | 81% |
| Ca–F | 2.191 | 1 | 0.0036 | 0.0037 | 0.0043 | 0.0053 | 0.0071 | 0.0091 | 80% |
| Ca–F | 2.237 | 1 | 0.0039 | 0.0041 | 0.0051 | 0.0065 | 0.0090 | 0.0116 | 65% |
| Ca–F | 2.243 | 1 | 0.0039 | 0.0041 | 0.0051 | 0.0065 | 0.0089 | 0.0115 | 65% |
| Ca–F | 2.247 | 1 | 0.0039 | 0.0040 | 0.0049 | 0.0062 | 0.0085 | 0.0109 | 65% |
| Ca–F | 2.251 | 1 | 0.0041 | 0.0043 | 0.0053 | 0.0068 | 0.0093 | 0.0120 | 66% |
| Ca–F | 2.256 | 1 | 0.0040 | 0.0042 | 0.0051 | 0.0065 | 0.0089 | 0.0115 | 63% |
| Ca–F | 2.259 | 1 | 0.0042 | 0.0043 | 0.0054 | 0.0069 | 0.0095 | 0.0123 | 64% |
| Ca–F | 2.260 | 1 | 0.0041 | 0.0043 | 0.0054 | 0.0069 | 0.0095 | 0.0123 | 67% |
| Ca–F | 2.260 | 1 | 0.0040 | 0.0043 | 0.0053 | 0.0068 | 0.0093 | 0.0121 | 66% |
| Ca–F | 2.263 | 1 | 0.0040 | 0.0042 | 0.0052 | 0.0066 | 0.0092 | 0.0118 | 63% |
| Ca–F | 2.265 | 1 | 0.0040 | 0.0042 | 0.0051 | 0.0065 | 0.0090 | 0.0116 | 65% |
| Ca–F | 2.265 | 1 | 0.0040 | 0.0042 | 0.0052 | 0.0066 | 0.0091 | 0.0117 | 62% |
| Ca–F | 2.267 | 1 | 0.0040 | 0.0042 | 0.0051 | 0.0066 | 0.0090 | 0.0116 | 63% |
| Ca–F | 2.267 | 1 | 0.0042 | 0.0044 | 0.0056 | 0.0072 | 0.0099 | 0.0129 | 63% |
| Ca–F | 2.269 | 1 | 0.0040 | 0.0042 | 0.0052 | 0.0066 | 0.0091 | 0.0117 | 62% |
| Ca–F | 2.271 | 1 | 0.0040 | 0.0042 | 0.0053 | 0.0067 | 0.0093 | 0.0120 | 61% |
| Ca–F | 2.271 | 1 | 0.0041 | 0.0043 | 0.0053 | 0.0068 | 0.0094 | 0.0121 | 61% |
| Ca–F | 2.272 | 1 | 0.0042 | 0.0044 | 0.0054 | 0.0070 | 0.0097 | 0.0125 | 61% |
| Ca–F | 2.274 | 1 | 0.0041 | 0.0043 | 0.0053 | 0.0068 | 0.0094 | 0.0122 | 64% |
| Ca–F | 2.275 | 1 | 0.0041 | 0.0043 | 0.0053 | 0.0069 | 0.0095 | 0.0122 | 64% |
| Ca–F | 2.275 | 1 | 0.0041 | 0.0043 | 0.0053 | 0.0068 | 0.0094 | 0.0121 | 64% |
| Ca–F | 2.276 | 1 | 0.0044 | 0.0046 | 0.0058 | 0.0076 | 0.0106 | 0.0137 | 66% |
| Ca–F | 2.276 | 1 | 0.0041 | 0.0043 | 0.0054 | 0.0069 | 0.0095 | 0.0123 | 60% |
| Ca–F | 2.276 | 1 | 0.0042 | 0.0045 | 0.0056 | 0.0072 | 0.0100 | 0.0130 | 62% |
| Ca–F | 2.277 | 1 | 0.0041 | 0.0043 | 0.0054 | 0.0069 | 0.0095 | 0.0123 | 62% |
| Ca–F | 2.278 | 1 | 0.0042 | 0.0043 | 0.0054 | 0.0069 | 0.0096 | 0.0124 | 64% |
| Ca–F | 2.279 | 1 | 0.0045 | 0.0047 | 0.0060 | 0.0078 | 0.0109 | 0.0141 | 67% |
| Ca–F | 2.280 | 1 | 0.0040 | 0.0043 | 0.0053 | 0.0068 | 0.0094 | 0.0122 | 62% |
| Ca–F | 2.281 | 1 | 0.0042 | 0.0044 | 0.0055 | 0.0071 | 0.0099 | 0.0128 | 59% |
| Ca–F | 2.281 | 1 | 0.0042 | 0.0044 | 0.0054 | 0.0070 | 0.0096 | 0.0125 | 61% |
| Ca–F | 2.282 | 1 | 0.0041 | 0.0043 | 0.0054 | 0.0070 | 0.0097 | 0.0125 | 59% |
| Ca–F | 2.282 | 1 | 0.0042 | 0.0044 | 0.0055 | 0.0070 | 0.0097 | 0.0126 | 64% |
| Ca–F | 2.284 | 1 | 0.0042 | 0.0045 | 0.0057 | 0.0074 | 0.0103 | 0.0134 | 59% |
| Ca–F | 2.285 | 1 | 0.0042 | 0.0045 | 0.0056 | 0.0072 | 0.0100 | 0.0130 | 63% |
| Ca–F | 2.287 | 1 | 0.0041 | 0.0044 | 0.0055 | 0.0071 | 0.0098 | 0.0127 | 75% |
| Ca–F | 2.288 | 1 | 0.0042 | 0.0045 | 0.0057 | 0.0073 | 0.0102 | 0.0132 | 62% |
| Ca–F | 2.290 | 1 | 0.0043 | 0.0046 | 0.0059 | 0.0076 | 0.0106 | 0.0138 | 58% |
| Ca–F | 2.290 | 1 | 0.0046 | 0.0049 | 0.0063 | 0.0082 | 0.0115 | 0.0149 | 65% |
| Ca–F | 2.290 | 1 | 0.0041 | 0.0044 | 0.0055 | 0.0072 | 0.0099 | 0.0129 | 61% |
| Ca–F | 2.291 | 1 | 0.0046 | 0.0049 | 0.0063 | 0.0082 | 0.0115 | 0.0149 | 65% |
| Ca–F | 2.291 | 1 | 0.0044 | 0.0047 | 0.0059 | 0.0077 | 0.0107 | 0.0139 | 59% |
| Ca–F | 2.293 | 1 | 0.0042 | 0.0045 | 0.0057 | 0.0074 | 0.0103 | 0.0133 | 74% |
| Ca–F | 2.295 | 1 | 0.0044 | 0.0047 | 0.0059 | 0.0077 | 0.0108 | 0.0140 | 57% |
| Ca–F | 2.296 | 1 | 0.0043 | 0.0046 | 0.0058 | 0.0076 | 0.0105 | 0.0137 | 60% |
| Ca–F | 2.297 | 1 | 0.0046 | 0.0049 | 0.0063 | 0.0083 | 0.0116 | 0.0151 | 60% |
| Ca–F | 2.299 | 1 | 0.0044 | 0.0047 | 0.0060 | 0.0079 | 0.0110 | 0.0143 | 58% |
| Ca–F | 2.301 | 1 | 0.0044 | 0.0046 | 0.0059 | 0.0077 | 0.0107 | 0.0138 | 61% |
| Ca–F | 2.304 | 1 | 0.0045 | 0.0048 | 0.0062 | 0.0081 | 0.0113 | 0.0146 | 56% |
| Ca–F | 2.311 | 1 | 0.0041 | 0.0044 | 0.0055 | 0.0072 | 0.0099 | 0.0128 | 55% |
| Ca–F | 2.322 | 1 | 0.0042 | 0.0045 | 0.0057 | 0.0075 | 0.0104 | 0.0134 | 53% |
| Ca–F | 2.327 | 1 | 0.0045 | 0.0049 | 0.0065 | 0.0086 | 0.0121 | 0.0157 | 65% |
| Ca–F | 2.328 | 1 | 0.0043 | 0.0046 | 0.0059 | 0.0077 | 0.0107 | 0.0139 | 52% |
| Ca–F | 2.344 | 1 | 0.0044 | 0.0048 | 0.0062 | 0.0081 | 0.0113 | 0.0147 | 51% |
| Ca–F | 2.346 | 1 | 0.0050 | 0.0055 | 0.0074 | 0.0099 | 0.0140 | 0.0183 | 49% |
| Ca–F | 2.351 | 1 | 0.0048 | 0.0053 | 0.0072 | 0.0096 | 0.0135 | 0.0176 | 61% |
| Ca–F | 2.357 | 1 | 0.0053 | 0.0058 | 0.0080 | 0.0107 | 0.0153 | 0.0199 | 51% |
| Ca–F | 2.357 | 1 | 0.0052 | 0.0058 | 0.0079 | 0.0106 | 0.0151 | 0.0197 | 52% |
| Ca–F | 2.365 | 1 | 0.0048 | 0.0055 | 0.0076 | 0.0102 | 0.0144 | 0.0188 | 52% |
| Ca–F | 2.366 | 1 | 0.0055 | 0.0062 | 0.0088 | 0.0120 | 0.0172 | 0.0225 | 49% |
| Ca–F | 2.369 | 1 | 0.0055 | 0.0063 | 0.0089 | 0.0122 | 0.0174 | 0.0228 | 49% |
| Ca–F | 2.372 | 2 | 0.0052 | 0.0057 | 0.0078 | 0.0105 | 0.0149 | 0.0194 | 48% |
| Ca–F | 2.375 | 1 | 0.0052 | 0.0058 | 0.0079 | 0.0106 | 0.0151 | 0.0197 | 48% |
| Ca–F | 2.376 | 1 | 0.0049 | 0.0054 | 0.0074 | 0.0099 | 0.0140 | 0.0182 | 46% |
| Ca–F | 2.377 | 1 | 0.0055 | 0.0063 | 0.0088 | 0.0121 | 0.0173 | 0.0226 | 48% |
| Ca–F | 2.379 | 1 | 0.0055 | 0.0063 | 0.0089 | 0.0121 | 0.0173 | 0.0227 | 48% |
| Ca–F | 2.380 | 1 | 0.0050 | 0.0058 | 0.0081 | 0.0110 | 0.0157 | 0.0205 | 49% |
| Ca–F | 2.381 | 1 | 0.0053 | 0.0059 | 0.0082 | 0.0110 | 0.0157 | 0.0206 | 45% |
| Ca–F | 2.390 | 1 | 0.0056 | 0.0068 | 0.0100 | 0.0138 | 0.0199 | 0.0261 | 51% |
| Ca–F | 2.391 | 1 | 0.0051 | 0.0057 | 0.0078 | 0.0106 | 0.0151 | 0.0197 | 44% |
| Ca–F | 2.408 | 1 | 0.0058 | 0.0070 | 0.0104 | 0.0144 | 0.0207 | 0.0272 | 46% |
| Ca–F | 2.410 | 1 | 0.0059 | 0.0069 | 0.0100 | 0.0138 | 0.0199 | 0.0261 | 41% |
| Ca–F | 2.410 | 1 | 0.0059 | 0.0069 | 0.0100 | 0.0138 | 0.0198 | 0.0260 | 41% |
| Ca–F | 2.423 | 1 | 0.0061 | 0.0072 | 0.0105 | 0.0146 | 0.0210 | 0.0276 | 38% |
| Ca–F | 2.464 | 1 | 0.0068 | 0.0085 | 0.0131 | 0.0185 | 0.0269 | 0.0355 | 30% |
| Ca–F | 2.489 | 1 | 0.0067 | 0.0102 | 0.0169 | 0.0242 | 0.0355 | 0.0469 | 35% |
| Ca–F | 2.511 | 1 | 0.0075 | 0.0096 | 0.0153 | 0.0217 | 0.0317 | 0.0418 | 21% |
| Ca–F | 2.527 | 1 | 0.0077 | 0.0101 | 0.0162 | 0.0230 | 0.0336 | 0.0444 | 15% |
| Ca–F | 2.529 | 1 | 0.0075 | 0.0105 | 0.0171 | 0.0244 | 0.0358 | 0.0473 | 26% |
| Ca–F | 2.550 | 1 | 0.0077 | 0.0136 | 0.0236 | 0.0342 | 0.0505 | 0.0669 | 20% |
| Ca–F | 2.562 | 1 | 0.0080 | 0.0113 | 0.0187 | 0.0268 | 0.0394 | 0.0521 | 18% |
| Ca–F | 2.571 | 1 | 0.0086 | 0.0122 | 0.0203 | 0.0292 | 0.0430 | 0.0569 | 8% |
| Ca–F | 2.605 | 1 | 0.0096 | 0.0148 | 0.0254 | 0.0369 | 0.0545 | 0.0723 | −1% |
| Rb–F | 2.610 | 1 | 0.0043 | 0.0049 | 0.0068 | 0.0091 | 0.0130 | 0.0170 | 60% |
| Rb–F | 2.610 | 1 | 0.0044 | 0.0050 | 0.0071 | 0.0096 | 0.0137 | 0.0180 | 64% |
| Rb–F | 2.642 | 1 | 0.0045 | 0.0055 | 0.0080 | 0.0109 | 0.0157 | 0.0206 | 58% |
| Rb–F | 2.648 | 1 | 0.0047 | 0.0057 | 0.0083 | 0.0115 | 0.0166 | 0.0218 | 70% |
| Rb–F | 2.649 | 1 | 0.0046 | 0.0055 | 0.0080 | 0.0111 | 0.0159 | 0.0209 | 60% |
| Rb–F | 2.656 | 1 | 0.0047 | 0.0055 | 0.0079 | 0.0108 | 0.0156 | 0.0204 | 56% |
| Rb–F | 2.670 | 1 | 0.0050 | 0.0062 | 0.0093 | 0.0129 | 0.0187 | 0.0246 | 67% |
| Rb–F | 2.676 | 1 | 0.0047 | 0.0059 | 0.0089 | 0.0124 | 0.0179 | 0.0235 | 61% |
| Rb–F | 2.680 | 1 | 0.0050 | 0.0059 | 0.0086 | 0.0118 | 0.0170 | 0.0224 | 54% |
| Rb–F | 2.683 | 1 | 0.0051 | 0.0061 | 0.0091 | 0.0126 | 0.0183 | 0.0240 | 68% |
| Rb–F | 2.693 | 1 | 0.0051 | 0.0062 | 0.0092 | 0.0128 | 0.0186 | 0.0244 | 68% |
| Rb–F | 2.694 | 1 | 0.0050 | 0.0061 | 0.0092 | 0.0128 | 0.0184 | 0.0243 | 65% |
| Rb–F | 2.699 | 1 | 0.0048 | 0.0062 | 0.0094 | 0.0131 | 0.0189 | 0.0249 | 54% |
| Rb–F | 2.701 | 1 | 0.0047 | 0.0057 | 0.0084 | 0.0116 | 0.0166 | 0.0219 | 48% |
| Rb–F | 2.709 | 1 | 0.0051 | 0.0062 | 0.0091 | 0.0127 | 0.0183 | 0.0241 | 53% |
| Rb–F | 2.710 | 1 | 0.0052 | 0.0064 | 0.0097 | 0.0136 | 0.0196 | 0.0259 | 65% |
| Rb–F | 2.752 | 1 | 0.0056 | 0.0069 | 0.0105 | 0.0147 | 0.0213 | 0.0281 | 47% |
| Rb–F | 2.754 | 1 | 0.0055 | 0.0072 | 0.0113 | 0.0159 | 0.0232 | 0.0306 | 66% |
| Rb–F | 2.772 | 1 | 0.0057 | 0.0077 | 0.0123 | 0.0174 | 0.0254 | 0.0336 | 68% |
| Rb–F | 2.772 | 1 | 0.0060 | 0.0076 | 0.0120 | 0.0169 | 0.0247 | 0.0325 | 44% |
| Rb–F | 2.781 | 1 | 0.0055 | 0.0078 | 0.0126 | 0.0180 | 0.0263 | 0.0348 | 51% |
| Rb–F | 2.786 | 1 | 0.0061 | 0.0079 | 0.0125 | 0.0177 | 0.0259 | 0.0342 | 52% |
| Rb–F | 2.792 | 1 | 0.0061 | 0.0077 | 0.0121 | 0.0171 | 0.0250 | 0.0330 | 43% |
| Rb–F | 2.808 | 1 | 0.0054 | 0.0073 | 0.0114 | 0.0161 | 0.0235 | 0.0310 | 36% |
| Rb–F | 2.811 | 1 | 0.0064 | 0.0083 | 0.0132 | 0.0188 | 0.0275 | 0.0363 | 49% |
| Rb–F | 2.822 | 1 | 0.0063 | 0.0083 | 0.0132 | 0.0187 | 0.0274 | 0.0362 | 38% |
| Rb–F | 2.853 | 1 | 0.0059 | 0.0082 | 0.0131 | 0.0186 | 0.0272 | 0.0360 | 34% |
| Rb–F | 2.864 | 1 | 0.0060 | 0.0088 | 0.0145 | 0.0207 | 0.0304 | 0.0402 | 34% |
| Rb–F | 2.865 | 1 | 0.0069 | 0.0103 | 0.0173 | 0.0250 | 0.0368 | 0.0487 | 45% |
| Rb–F | 2.868 | 1 | 0.0070 | 0.0104 | 0.0175 | 0.0253 | 0.0372 | 0.0493 | 39% |
| Rb–F | 2.872 | 1 | 0.0061 | 0.0090 | 0.0149 | 0.0213 | 0.0313 | 0.0414 | 28% |
| Rb–F | 2.887 | 1 | 0.0062 | 0.0088 | 0.0143 | 0.0204 | 0.0299 | 0.0395 | 31% |
| Rb–F | 2.892 | 1 | 0.0065 | 0.0097 | 0.0160 | 0.0231 | 0.0339 | 0.0448 | 34% |
| Rb–F | 2.904 | 1 | 0.0063 | 0.0093 | 0.0154 | 0.0221 | 0.0325 | 0.0430 | 24% |
| Rb–F | 2.930 | 1 | 0.0075 | 0.0104 | 0.0172 | 0.0248 | 0.0364 | 0.0482 | 31% |
| Rb–F | 2.934 | 1 | 0.0067 | 0.0104 | 0.0176 | 0.0254 | 0.0374 | 0.0495 | 18% |
| Rb–F | 2.936 | 1 | 0.0067 | 0.0103 | 0.0173 | 0.0249 | 0.0367 | 0.0485 | 19% |
| Rb–F | 2.951 | 1 | 0.0080 | 0.0131 | 0.0229 | 0.0333 | 0.0493 | 0.0654 | 27% |
| Rb–F | 2.962 | 1 | 0.0102 | 0.0192 | 0.0348 | 0.0511 | 0.0760 | 0.1010 | 50% |
| Rb–F | 2.965 | 1 | 0.0096 | 0.0175 | 0.0315 | 0.0462 | 0.0685 | 0.0910 | 47% |
| Rb–F | 2.988 | 1 | 0.0080 | 0.0118 | 0.0201 | 0.0291 | 0.0429 | 0.0568 | 24% |
| Rb–F | 2.998 | 1 | 0.0084 | 0.0137 | 0.0240 | 0.0349 | 0.0517 | 0.0686 | 19% |
| Rb–F | 3.037 | 1 | 0.0078 | 0.0152 | 0.0272 | 0.0398 | 0.0590 | 0.0784 | 5% |
| Rb–F | 3.072 | 1 | 0.0090 | 0.0148 | 0.0261 | 0.0380 | 0.0564 | 0.0748 | 14% |
| Rb–F | 3.232 | 1 | 0.0095 | 0.0226 | 0.0420 | 0.0620 | 0.0923 | 0.1227 | −16% |
| Rb–F | 3.254 | 1 | 0.0107 | 0.0223 | 0.0411 | 0.0606 | 0.0901 | 0.1198 | −5% |
| Rb–F | 3.298 | 1 | 0.0103 | 0.0201 | 0.0367 | 0.0540 | 0.0803 | 0.1067 | −4% |
| Rb–F | 3.353 | 1 | 0.0095 | 0.0174 | 0.0312 | 0.0458 | 0.0680 | 0.0903 | −6% |
| Au–F | 1.976 | 1 | 0.0019 | 0.0019 | 0.0020 | 0.0023 | 0.0028 | 0.0035 | 93% |
| Au–F | 1.979 | 1 | 0.0019 | 0.0019 | 0.0020 | 0.0023 | 0.0029 | 0.0036 | 93% |
| Au–F | 1.982 | 1 | 0.0019 | 0.0019 | 0.0020 | 0.0023 | 0.0029 | 0.0036 | 93% |
| Au–F | 1.984 | 1 | 0.0019 | 0.0019 | 0.0021 | 0.0024 | 0.0030 | 0.0037 | 93% |
| Au–F | 1.992 | 1 | 0.0020 | 0.0020 | 0.0021 | 0.0024 | 0.0031 | 0.0038 | 91% |
| Au–F | 1.995 | 1 | 0.0020 | 0.0020 | 0.0021 | 0.0024 | 0.0031 | 0.0038 | 91% |
| Au–F | 1.998 | 1 | 0.0020 | 0.0020 | 0.0022 | 0.0025 | 0.0032 | 0.0039 | 91% |
| Au–F | 2.002 | 1 | 0.0020 | 0.0020 | 0.0022 | 0.0025 | 0.0032 | 0.0040 | 90% |

Where a shell is narrow, a measurement sees its thermal σ² and the static variance of its lengths added together. By kind, and split at any gap of over 0.2 Å, these are:

| Pair | Contacts in the primitive cell | Mean length (Å) | Static variance (Å²) | Thermal σ² at 20 K (Å²) | At 300 K | Range of lengths (Å) | Range of σ² at 300 K |
| --- | --- | --- | --- | --- | --- | --- | --- |
| K–F from 2.52 Å | 15 | 2.712 | 0.0111 | 0.0073 | 0.0218 | 2.518 to 2.896 | 0.0105 to 0.0379 |
| K–F from 3.33 Å | 1 | 3.331 | 0.0000 | 0.0109 | 0.0466 | 3.331 to 3.331 | 0.0466 to 0.0466 |
| Ca–F | 84 | 2.331 | 0.0076 | 0.0049 | 0.0103 | 2.186 to 2.605 | 0.0052 to 0.0369 |
| Rb–F | 48 | 2.844 | 0.0318 | 0.0064 | 0.0231 | 2.610 to 3.353 | 0.0091 to 0.0620 |
| Au–F | 8 | 1.989 | 0.0001 | 0.0019 | 0.0024 | 1.976 to 2.002 | 0.0023 to 0.0025 |

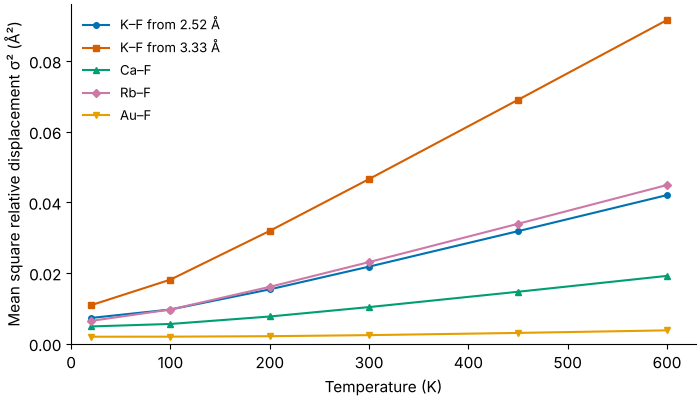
The mean σ² of each kind of near contact in S23. A stiff bond has a small value that rises slowly.

#### Pair distribution

Every pair within 13.5 Å adds a Gaussian of variance σ² at its distance. With ρᵢⱼ(r) the pairs of two elements per Å and per atom, each counted from both of its atoms, ρ the atoms per Å³ and w an element's weight, G(r) = Σ wᵢ·wⱼ·ρᵢⱼ(r)/(⟨w⟩²·r) − 4πr·ρ. Here ρ = 1/16.231. For X-rays w is taken as the atomic number, and for neutrons it is the natural element's scattering length in pymatgen's table. At 300 K, in 1/Å²:

| r (Å) | X-rays | neutrons |
| --- | --- | --- |
| 1.20 | −0.93 | −0.93 |
| 1.30 | −1.01 | −1.01 |
| 1.40 | −1.08 | −1.08 |
| 1.50 | −1.16 | −1.16 |
| 1.60 | −1.24 | −1.24 |
| 1.70 | −1.32 | −1.32 |
| 1.80 | −1.39 | −1.39 |
| 1.90 | −1.02 | −1.16 |
| 2.00 | 0.51 | −0.13 |
| 2.10 | −1.18 | −1.05 |
| 2.20 | −0.27 | 0.68 |
| 2.30 | 0.43 | 1.87 |
| 2.40 | −0.47 | 0.43 |
| 2.50 | −0.96 | −0.32 |
| 2.60 | −0.59 | 0.47 |
| 2.70 | −0.20 | 1.43 |
| 2.80 | −0.37 | 1.50 |
| 2.90 | −0.83 | 0.85 |
| 3.00 | −1.19 | 0.12 |
| 3.10 | −1.28 | −0.41 |
| 3.20 | −1.08 | −0.78 |
| 3.30 | −0.57 | −0.90 |
| 3.40 | 0.42 | −0.49 |
| 3.50 | 1.83 | 0.32 |
| 3.60 | 2.64 | 0.54 |
| 3.70 | 2.93 | 0.30 |
| 3.80 | 3.09 | 0.27 |
| 3.90 | 2.63 | 0.26 |
| 4.00 | 1.99 | 0.17 |
| 4.10 | 1.54 | −0.01 |
| 4.20 | 1.07 | 0.00 |
| 4.30 | 0.34 | −0.02 |
| 4.40 | −0.36 | 0.02 |
| 4.50 | −0.74 | 0.11 |
| 4.60 | −0.85 | −0.03 |
| 4.70 | −0.80 | −0.30 |
| 4.80 | −0.64 | −0.46 |
| 4.90 | −0.34 | −0.40 |
| 5.00 | −0.04 | −0.21 |
| 5.10 | −0.03 | −0.08 |
| 5.20 | −0.41 | −0.13 |
| 5.30 | −0.99 | −0.24 |
| 5.40 | −1.38 | −0.10 |
| 5.50 | −1.51 | 0.24 |
| 5.60 | −1.58 | 0.44 |
| 5.70 | −1.53 | 0.55 |
| 5.80 | −1.30 | 0.63 |
| 5.90 | −0.93 | 0.55 |
| 6.00 | −0.44 | 0.30 |
| 6.10 | 0.12 | 0.03 |
| 6.20 | 0.63 | −0.11 |
| 6.30 | 0.99 | −0.15 |
| 6.40 | 1.09 | −0.25 |
| 6.50 | 0.81 | −0.47 |
| 6.60 | 0.23 | −0.78 |
| 6.70 | −0.27 | −0.96 |
| 6.80 | −0.39 | −0.91 |
| 6.90 | −0.12 | −0.65 |
| 7.00 | 0.48 | −0.21 |
| 7.10 | 1.04 | 0.16 |
| 7.20 | 1.19 | 0.26 |
| 7.30 | 1.20 | 0.37 |
| 7.40 | 1.25 | 0.69 |
| 7.50 | 1.23 | 1.05 |
| 7.60 | 1.06 | 1.20 |
| 7.70 | 0.74 | 1.06 |
| 7.80 | 0.35 | 0.72 |
| 7.90 | 0.02 | 0.38 |
| 8.00 | −0.25 | 0.12 |

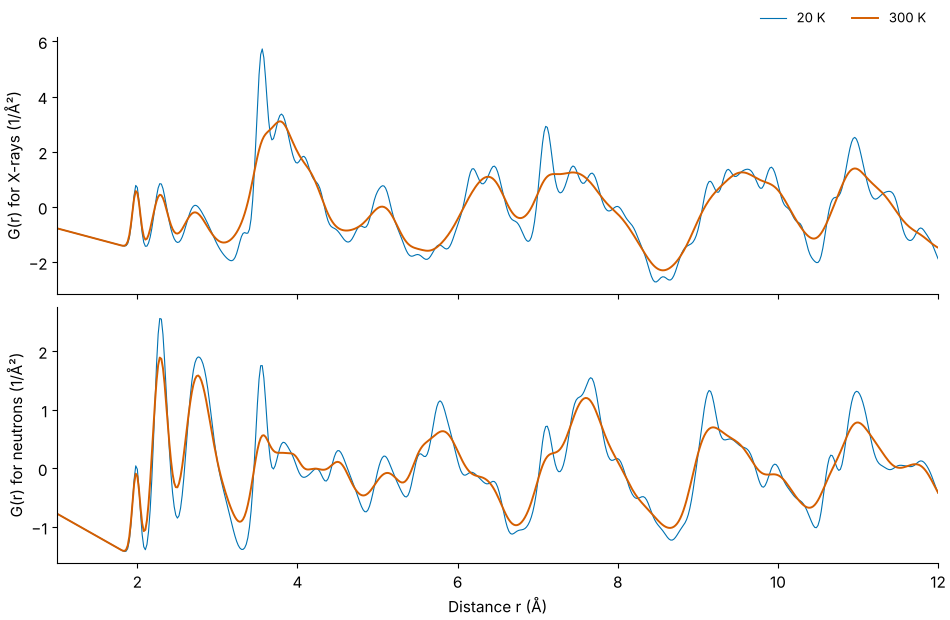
The reduced pair distribution function of S23 at 20 and 300 K, weighted for X-rays and for neutrons. The peaks' widths come from harmonic vibration alone, with no instrument's blur.

#### Kinetic energies and isotopes

An atom's kinetic energy K is half of its share of every mode's energy, and its mean force constant is its mass times its mean square angular frequency. K exceeds the classical 3kT/2 by an amount that, when hot, goes as the force constant over the mass, so among one element's sites the stiffest draws the heavy isotopes most. Modes too soft to count elsewhere are given their classical energy here. For a nominal isotope one unit heavier than the element's mean mass m, whether or not it has one, ln β = (K/kT − 3/2)/(m + 1), to first order in the mass. For the first site below at 300 K that is (43.214/25.852 − 1.5)/(19.00 + 1) = 8.58×10⁻³. Between two phases at equilibrium the difference of their 1000 ln β is the vibrational part of the fractionation, per thousand. In the heaviest elements the nucleus's size matters more.

| Element | Atoms | Nearest neighbour (Å) | K at 20 K (meV) | K at 300 K | K at 600 K | Force constant (N/m) | 1000 ln β at 300 K | At 600 K |
| --- | --- | --- | --- | --- | --- | --- | --- | --- |
| F | 1 | 2.191 | 21.687 | 43.214 | 79.831 | 69 | 8.58 | 2.20 |
| F | 1 | 1.995 | 28.058 | 46.664 | 81.706 | 127 | 15.25 | 4.01 |
| F | 1 | 2.375 | 22.183 | 43.226 | 79.830 | 69 | 8.60 | 2.20 |
| F | 1 | 2.281 | 22.519 | 43.563 | 80.011 | 75 | 9.25 | 2.37 |
| F | 1 | 2.276 | 24.603 | 44.292 | 80.389 | 86 | 10.67 | 2.74 |
| F | 1 | 2.243 | 22.397 | 43.763 | 80.123 | 78 | 9.64 | 2.48 |
| F | 1 | 2.265 | 23.582 | 44.096 | 80.295 | 83 | 10.29 | 2.65 |
| F | 1 | 1.998 | 27.620 | 46.413 | 81.569 | 123 | 14.77 | 3.88 |
| F | 1 | 2.291 | 23.585 | 43.897 | 80.183 | 80 | 9.90 | 2.54 |
| F | 1 | 2.297 | 21.343 | 43.075 | 79.754 | 67 | 8.31 | 2.13 |
| F | 1 | 2.276 | 28.305 | 45.998 | 81.293 | 114 | 13.97 | 3.61 |
| F | 1 | 2.260 | 22.679 | 43.580 | 80.020 | 75 | 9.29 | 2.38 |
| F | 1 | 2.267 | 23.756 | 44.151 | 80.323 | 84 | 10.39 | 2.68 |
| F | 1 | 1.982 | 25.369 | 45.766 | 81.246 | 113 | 13.52 | 3.57 |
| F | 1 | 1.979 | 26.472 | 46.391 | 81.584 | 124 | 14.72 | 3.90 |
| F | 1 | 2.290 | 24.045 | 44.283 | 80.392 | 86 | 10.65 | 2.74 |
| F | 1 | 2.275 | 23.633 | 44.168 | 80.334 | 85 | 10.43 | 2.69 |
| F | 1 | 2.256 | 24.635 | 44.382 | 80.441 | 88 | 10.84 | 2.79 |
| F | 1 | 2.002 | 27.710 | 46.443 | 81.583 | 123 | 14.83 | 3.89 |
| F | 1 | 2.186 | 22.295 | 43.424 | 79.939 | 72 | 8.99 | 2.31 |
| F | 1 | 2.237 | 22.734 | 43.925 | 80.208 | 81 | 9.96 | 2.57 |
| F | 1 | 2.247 | 25.387 | 44.708 | 80.613 | 93 | 11.47 | 2.96 |
| F | 1 | 1.992 | 28.477 | 46.801 | 81.777 | 130 | 15.52 | 4.08 |
| F | 1 | 2.372 | 22.455 | 43.321 | 79.879 | 71 | 8.79 | 2.25 |
| F | 1 | 2.275 | 23.352 | 43.950 | 80.216 | 81 | 10.00 | 2.57 |
| F | 1 | 2.279 | 24.410 | 44.193 | 80.337 | 85 | 10.47 | 2.69 |
| F | 1 | 2.277 | 23.246 | 43.909 | 80.194 | 80 | 9.92 | 2.55 |
| F | 1 | 2.267 | 22.368 | 43.556 | 80.008 | 75 | 9.24 | 2.37 |
| F | 1 | 2.284 | 24.729 | 44.574 | 80.546 | 91 | 11.21 | 2.89 |
| F | 1 | 2.260 | 22.904 | 43.663 | 80.063 | 76 | 9.45 | 2.42 |
| F | 1 | 2.276 | 23.258 | 43.799 | 80.133 | 78 | 9.71 | 2.49 |
| F | 1 | 1.976 | 26.211 | 46.116 | 81.437 | 119 | 14.19 | 3.75 |
| F | 1 | 1.984 | 25.934 | 46.105 | 81.424 | 119 | 14.17 | 3.74 |
| F | 1 | 2.265 | 28.343 | 46.023 | 81.307 | 114 | 14.01 | 3.63 |
| F | 1 | 2.285 | 22.983 | 43.851 | 80.165 | 79 | 9.81 | 2.52 |
| F | 1 | 2.271 | 22.636 | 43.666 | 80.067 | 76 | 9.45 | 2.43 |
| K | 1 | 2.518 | 13.607 | 40.570 | 78.463 | 56 | 1.73 | 0.44 |
| K | 1 | 2.597 | 12.592 | 40.302 | 78.326 | 48 | 1.47 | 0.37 |
| Ca | 1 | 2.260 | 21.164 | 43.131 | 79.789 | 143 | 4.10 | 1.05 |
| Ca | 1 | 2.276 | 18.982 | 42.386 | 79.404 | 118 | 3.40 | 0.87 |
| Ca | 1 | 2.267 | 21.887 | 43.474 | 79.972 | 155 | 4.42 | 1.14 |
| Ca | 1 | 2.256 | 23.012 | 43.867 | 80.176 | 168 | 4.79 | 1.23 |
| Ca | 1 | 2.191 | 22.309 | 43.791 | 80.141 | 166 | 4.72 | 1.22 |
| Ca | 1 | 2.243 | 23.079 | 43.892 | 80.189 | 169 | 4.82 | 1.24 |
| Ca | 1 | 2.260 | 21.430 | 43.284 | 79.871 | 148 | 4.24 | 1.09 |
| Ca | 1 | 2.265 | 22.089 | 43.533 | 80.002 | 157 | 4.48 | 1.15 |
| Ca | 1 | 2.279 | 19.023 | 42.392 | 79.406 | 119 | 3.40 | 0.87 |
| Ca | 1 | 2.247 | 23.060 | 43.909 | 80.199 | 170 | 4.83 | 1.24 |
| Ca | 1 | 2.186 | 22.222 | 43.738 | 80.113 | 164 | 4.67 | 1.20 |
| Ca | 1 | 2.237 | 23.084 | 43.888 | 80.186 | 169 | 4.81 | 1.24 |
| Rb | 1 | 2.610 | 9.249 | 39.639 | 77.990 | 59 | 0.39 | 0.10 |
| Rb | 1 | 2.642 | 9.341 | 39.696 | 78.019 | 63 | 0.41 | 0.10 |
| Rb | 1 | 2.656 | 9.286 | 39.628 | 77.984 | 58 | 0.38 | 0.10 |
| Rb | 1 | 2.610 | 9.621 | 39.730 | 78.036 | 65 | 0.43 | 0.11 |
| Rb | 1 | 2.680 | 8.901 | 39.576 | 77.958 | 55 | 0.36 | 0.09 |
| Rb | 1 | 2.648 | 9.250 | 39.701 | 78.022 | 63 | 0.41 | 0.10 |
| Au | 1 | 1.976 | 7.734 | 40.072 | 78.242 | 219 | 0.25 | 0.07 |
| Au | 1 | 1.998 | 7.802 | 39.975 | 78.186 | 201 | 0.23 | 0.06 |
| Au | 1 | 1.992 | 7.926 | 40.018 | 78.209 | 208 | 0.24 | 0.06 |
| Au | 1 | 1.982 | 7.646 | 40.044 | 78.225 | 213 | 0.25 | 0.07 |

### Limits

As a test, six supercells were drawn from the harmonic phonons' own distribution of displacements, with zero-point motion. This is the rms force that the harmonic constants miss in them, as a share of the whole, at the first of 100, 300 and 600 K where it passes 40%. The test's supercell is smaller than the phonons', and has harmonic constants of its own. A large share need not shift an element's mean frequency much.

| T (K) | All atoms of S23 | F | K | Ca | Rb | Au |
| --- | --- | --- | --- | --- | --- | --- |
| 300 | 31% | 31% | 44% | 32% | 35% | 27% |
| 600 | 51% | 51% | 54% | 54% | 52% | 36% |

The motion is harmonic, so the peaks are symmetric. These values have no error bar of their own. For these phonons DFT's structure of S23 was relaxed afresh in the learned potential, which changed it by 1.0% in volume and up to 0.83 Å in an atom's place. The phonons are those of the result, which can differ from the search's structure too. In the learned potential S23 doesn't keep DFT's structure (Pm). Relaxed and then shaken, it falls by a further 0.6 meV per atom to a distorted one (P1), and its phonons are those of that structure. In S23 51% of the rms force at 600 K isn't harmonic, so its values at that temperature and above are rough. For K in S23 44% of the rms force isn't harmonic at 300 K, so that element's motion is rough from there. No separate long-range electric term is added to the phonons, so the splitting of longitudinal from transverse optical modes is missing at Γ and rough near it.

## Optical properties of KRb3Ca6Au2F18 in polymorph S23

Values are for ordering S23 (Pm) alone. It stands for 100% of this polymorph's weight at 300 K, which includes any orderings that have no DFT of their own.

#### Set-up

The cell has 60 atoms, and these vectors in Å, which fix the axes x, y and z and all fractional coordinates: a₁ = (0.0000, -3.5246, 0.0000); a₂ = (-12.1703, 0.0000, 0.0084); a₃ = (0.1516, 0.0000, -22.4846). The ground state is that of r²SCAN+rVV10 in VASP, at 600 eV on a 5×2×1 mesh, with 520 valence electrons.

```
       N       E                     dE             d eps       ncg     rms          rms(c)
DAV:   1    -0.755800365115E+03   -0.75580E+03   -0.16606E+01  6304   0.230E+01    0.755E+01
DAV:   2    -0.755543069693E+03    0.25730E+00   -0.39139E+00  6712   0.124E+01    0.494E+01
DAV:   3    -0.755508362734E+03    0.34707E-01   -0.12453E+00  7224   0.702E+00    0.936E+00
DAV:   4    -0.755455662196E+03    0.52701E-01   -0.36612E-01  7040   0.442E+00    0.621E+00
DAV:   5    -0.755456948119E+03   -0.12859E-02   -0.84919E-02  7496   0.109E+00    0.293E+00
DAV:   6    -0.755456441660E+03    0.50646E-03   -0.20046E-02  7568   0.813E-01    0.320E+00
DAV:   7    -0.755454388414E+03    0.20532E-02   -0.53524E-03  7320   0.344E-01    0.101E+00
DAV:   8    -0.755452519568E+03    0.18688E-02   -0.39749E-03  7488   0.375E-01    0.939E-01
DAV:   9    -0.755452051873E+03    0.46769E-03   -0.16159E-03  7384   0.187E-01    0.184E-01
DAV:  10    -0.755451964751E+03    0.87122E-04   -0.51379E-04  7208   0.101E-01    0.215E-01
DAV:  11    -0.755451699792E+03    0.26496E-03   -0.37103E-04  6424   0.127E-01    0.199E-01
DAV:  12    -0.755451691304E+03    0.84877E-05   -0.24911E-04  6288   0.669E-02    0.190E-01
DAV:  13    -0.755451656165E+03    0.35139E-04   -0.23508E-05  3304   0.475E-02    0.187E-01
DAV:  14    -0.755451649663E+03    0.65023E-05   -0.69843E-05  3960   0.309E-02
   1 F= -.75545165E+03 E0= -.75545165E+03  d E =-.429347E-94
```

Its density was then held while many empty bands were found on other meshes. ε₂ is the sum of the squared dipoles of all the vertical transitions at each energy, broadened by Gaussians of 0.1 eV, since tetrahedra need too much memory in so large a cell. This treats electrons and holes as independent, so it has no excitons, no local fields and no transitions that need a phonon. These are the optical run's main settings.

```
ENCUT = 600
NBANDS = 531
ISMEAR = 0
SIGMA = 0.1
METAGGA = R2SCAN
LUSE_VDW = True
BPARAM = 11.95
CPARAM = 0.0093
ICHARG = 11
LOPTICS = True
OMEGAMAX = 120
NEDOS = 12001
CSHIFT = 1e-06
```

#### Convergence

On the 5×1×1 mesh VASP's real part begins with the static tensor:

```
  frequency dependent      REAL DIELECTRIC FUNCTION (independent particle, no local field effects) density-density
     E(ev)        X           Y           Z
    0.000000    2.396112    2.518998    2.342792
```

On the 7×2×2 mesh VASP's real part begins with the static tensor:

```
  frequency dependent      REAL DIELECTRIC FUNCTION (independent particle, no local field effects) density-density
     E(ev)        X           Y           Z
    0.000000    2.408588    2.540005    2.349246
```

| Mesh | Distinct points | Bands | Complete to (eV) | Least direct gap (eV) | ε₁(0) along x | Along y | Along z | Mean |
| --- | --- | --- | --- | --- | --- | --- | --- | --- |
| 5×1×1 | 3 | 536 | 23.53 | 3.330 | 2.396 | 2.519 | 2.343 | 2.419 |
| 7×2×2 | 16 | 544 | 23.91 | 3.330 | 2.409 | 2.540 | 2.349 | 2.433 |

A run is complete up to its top band's lowest level, measured from the valence top. VASP rounds the number of bands up to suit its processors, so two meshes can have unlike numbers. The finer mesh is the one used from here on. As a check, the static limit was also summed directly from the dipoles at the mesh's points, as ε = 1 + (8π e²/V) Σ w r²/ΔE, where r² is the squared dipole as a mean over x, y and z, with e² = 14.400 eV Å, V = 964.48 Å³ and w each point's weight with its spins. That gives 2.433, against 2.433 from VASP. Up to 21 eV, where both runs are complete, this sum is 2.165 on the coarser mesh and 2.172 on the finer. The table shows how this sum and the oscillator strengths build up with the transitions' energy.

| Up to (eV) | ε₁(0) so far | Electrons' worth of strength |
| --- | --- | --- |
| 4 | 1.028 | 0.25 |
| 5 | 1.141 | 1.77 |
| 6 | 1.242 | 3.94 |
| 7 | 1.299 | 5.59 |
| 8 | 1.360 | 8.05 |
| 9 | 1.425 | 11.30 |
| 10 | 1.487 | 15.28 |
| 11 | 1.604 | 24.35 |
| 12 | 1.733 | 36.28 |
| 14 | 1.896 | 55.04 |
| 16 | 1.966 | 66.04 |
| 18 | 2.046 | 82.18 |
| 20 | 2.127 | 102.80 |
| 22 | 2.211 | 128.71 |
| 24 | 2.271 | 150.69 |
| 26 | 2.310 | 167.58 |
| 28 | 2.372 | 199.86 |
| 30 | 2.415 | 224.61 |
| all | 2.433 | 242.26 |

A complete set of bands would give about the cell's 520 electrons, so 278 are missing, all in transitions above 23.91 eV. One electron's strength at the energy ΔE adds (4π e² ħ²/mV)/ΔE² = 1.43 eV²/ΔE² to the static permittivity. So the permittivity here is too low, by at most 278 × 1.43/23.91² = 0.69, and by less as far as those transitions lie higher.

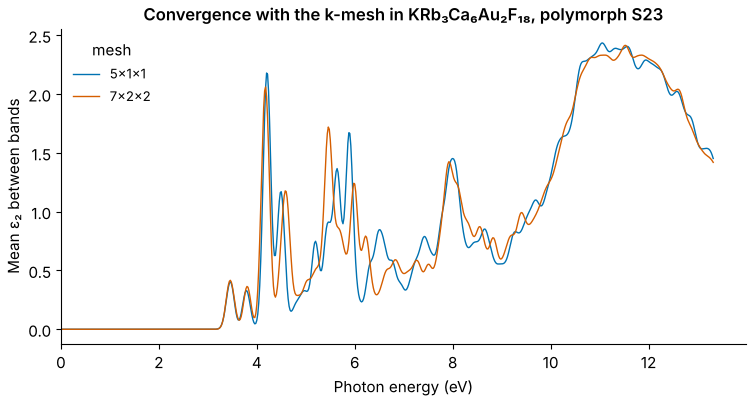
The mean ε₂ of transitions between bands on each k-mesh, as calculated, with no shift and no further smoothing.

#### The gap

The band edges were sought on the finer mesh and in a further run at the held density, at Γ and at the band edges' own points. These are VASP's levels in eV round the gap, where the edges and the least direct gap lie.

```
 k-point     2 :       0.4286    0.5000    0.0000
  band No.  band energies     occupation
    259       1.6426      2.00000
    260       1.9638      2.00000
    261       5.4294      0.00000
    262       5.4998      0.00000
 k-point     1 :       0.0000    0.0000    0.0000
  band No.  band energies     occupation
    259       0.9812      2.00000
    260       1.4135      2.00000
    261       4.7440      0.00000
    262       4.8179      0.00000
```

So r²SCAN+rVV10 has the valence top at (0.429, 0.5, 0) and the conduction bottom at Γ, and its gap is 4.7440 − 1.9638 = 2.780 eV. The least direct gap is 3.330 eV, at Γ.

A semilocal functional tends to make gaps too narrow, so the levels were calculated again in the hybrid HSE06. A gap needs fewer k-points than a spectrum does. It was run at 500 eV on a 4×2×1 mesh, with the band edges' own points added at no weight where the mesh lacks them. r²SCAN was run first with the same settings and no rVV10, to give the starting orbitals and a gap to compare with.

```
 k-point     6 :       0.5000    0.5000    0.0000
  band No.  band energies     occupation
    259       1.7613      2.00000
    260       2.0609      2.00000
    261       5.7492      0.00000
    262       5.8409      0.00000
 k-point     1 :       0.0000    0.0000    0.0000
  band No.  band energies     occupation
    259       1.0038      2.00000
    260       1.4384      2.00000
    261       4.7950      0.00000
    262       4.8661      0.00000
```

Its gap is 4.7950 − 2.0609 = 2.734 eV, and its least direct gap among these few points 3.357 eV. The hybrid then took these settings and cycles.

```
ENCUT = 500
NBANDS = 272
GGA = PE
LHFCALC = True
HFSCREEN = 0.20787
PRECFOCK = Fast
```

```
       N       E                     dE             d eps       ncg     rms          rms(c)
DAV:   1    -0.435467363606E+03   -0.43547E+03   -0.67035E+00  5392   0.135E+01    0.138E+01
DAV:   2    -0.435573314232E+03   -0.10595E+00   -0.67346E-01  7088   0.377E+00    0.124E+01
DAV:   3    -0.435572243042E+03    0.10712E-02   -0.67859E-02  6784   0.992E-01    0.989E+00
DAV:   4    -0.435567498201E+03    0.47448E-02   -0.22727E-02  5104   0.462E-01    0.745E+00
DAV:   5    -0.435565901919E+03    0.15963E-02   -0.96400E-03  3248   0.338E-01    0.580E+00
DAV:   6    -0.435565219018E+03    0.68290E-03   -0.54642E-03  3056   0.341E-01    0.444E+00
DAV:   7    -0.435565049850E+03    0.16917E-03   -0.47873E-03  3216   0.334E-01
   1 F= -.43556505E+03 E0= -.43556505E+03  d E =-.374603E-37
```

These are its levels at every point that was run.

```
 k-point     1 :       0.0000    0.0000    0.0000
  band No.  band energies     occupation
    259       0.3332      2.00000
    260       0.8071      2.00000
    261       5.2818      0.00000
    262       5.3526      0.00000
 k-point     2 :       0.2500    0.0000    0.0000
  band No.  band energies     occupation
    259       0.5724      2.00000
    260       1.0197      2.00000
    261       5.5222      0.00000
    262       5.5802      0.00000
 k-point     3 :       0.5000    0.0000    0.0000
  band No.  band energies     occupation
    259       1.2609      2.00000
    260       1.5653      2.00000
    261       5.9836      0.00000
    262       6.0674      0.00000
 k-point     4 :       0.0000    0.5000    0.0000
  band No.  band energies     occupation
    259       0.3320      2.00000
    260       0.8074      2.00000
    261       5.2942      0.00000
    262       5.3555      0.00000
 k-point     5 :       0.2500    0.5000    0.0000
  band No.  band energies     occupation
    259       0.5732      2.00000
    260       1.0226      2.00000
    261       5.5298      0.00000
    262       5.5853      0.00000
 k-point     6 :       0.5000    0.5000    0.0000
  band No.  band energies     occupation
    259       1.2625      2.00000
    260       1.5685      2.00000
    261       5.9838      0.00000
    262       6.0685      0.00000
 k-point     7 :       0.4286    0.5000    0.0000
  band No.  band energies     occupation
    259       1.1593      2.00000
    260       1.4865      2.00000
    261       5.8664      0.00000
    262       5.9380      0.00000
```

The valence top lies at (0.5, 0.5, 0) and the conduction bottom at Γ, so the gap is 5.2818 − 1.5685 = 3.713 eV. Among these points the least direct gap is 4.380 eV, at (0.429, 0.5, 0). At the same settings the hybrid thus changes the gap by +0.979 eV. Those settings, with no rVV10, a lower cutoff and fewer points, take the gap from r²SCAN+rVV10's 2.780 to 2.734 eV, which no error bar here covers. Against the gap of the spectrum's own bands, HSE06's lies 3.7133 − 2.7802 = 0.9331 eV higher. Moving all their empty levels up by that puts their least direct gap at 3.330 + 0.933 = 4.26 eV.

For an error bar both were run again on a 3×1×1 mesh. First r²SCAN, then HSE06:

```
 k-point     3 :       0.4286    0.5000    0.0000
  band No.  band energies     occupation
    259       1.6503      2.00000
    260       1.9725      1.99998
    261       5.4867      0.00000
    262       5.5560      0.00000
 k-point     1 :       0.0000    0.0000    0.0000
  band No.  band energies     occupation
    259       0.9907      2.00000
    260       1.4260      2.00000
    261       4.7794      0.00000
    262       4.8522      0.00000
```

```
 k-point     3 :       0.4286    0.5000    0.0000
  band No.  band energies     occupation
    259       1.1617      2.00000
    260       1.4869      0.00009
    261       5.8514      0.00000
    262       5.9242      0.00000
 k-point     1 :       0.0000    0.0000    0.0000
  band No.  band energies     occupation
    259       0.3154      2.00000
    260       0.7904      2.00000
    261       5.2713      0.00000
    262       5.3436      0.00000
```

Filled bands are counted from the number of electrons, so the lower half of each point's levels is filled. VASP prints other occupations for some, since it smears them, and points of no weight don't set its Fermi level.

Here the gaps are 4.7794 − 1.9725 = 2.807 eV and 5.2713 − 1.4869 = 3.784 eV, so the hybrid's change is +0.978 eV. HSE06's gaps on the two meshes differ by |3.7133 − 3.7844| = 0.0711 eV.

Heavy atoms' orbitals make up part of the band edges, so r²SCAN was also run with spinors and spin–orbit coupling, self-consistently on a 4×1×1 mesh with the band edges' own points added. These are the edges without the coupling, and then with it, where each level holds one electron.

```
 k-point     3 :       0.5000    0.0000    0.0000
  band No.  band energies     occupation
    259       1.4491      2.00000
    260       1.7461      2.00000
    261       5.4372      0.00000
    262       5.5278      0.00000
 k-point     1 :       0.0000    0.0000    0.0000
  band No.  band energies     occupation
    259       0.6929      2.00000
    260       1.1269      2.00000
    261       4.4835      0.00000
    262       4.5544      0.00000
```

```
 k-point     3 :       0.5000    0.0000    0.0000
  band No.  band energies     occupation
    517       1.6010      1.00000
    518       1.6010      1.00000
    519       1.8907      1.00000
    520       1.8907      1.00000
    521       5.4056      0.00000
    522       5.4056      0.00000
    523       5.5053      0.00000
    524       5.5053      0.00000
 k-point     1 :       0.0000    0.0000    0.0000
  band No.  band energies     occupation
    517       0.9392      1.00000
    518       0.9392      1.00000
    519       1.3257      1.00000
    520       1.3257      1.00000
    521       4.4967      0.00000
    522       4.4967      0.00000
    523       4.5741      0.00000
    524       4.5741      0.00000
```

The gap goes from 4.4835 − 1.7461 = 2.737 eV to 4.4967 − 1.8907 = 2.606 eV, a change of -0.131 eV. Added to HSE06's gap, that gives 3.58 eV. The spectrum below leaves the coupling out.

#### Which transitions are allowed

A transition's oscillator strength along an axis is f = ΔE |r|² / (ħ²/2m), with r the dipole between its two states, read from VASP's file WAVEDER. It is added up over degenerate levels, for one spin. ħ²/2m is 3.810 eV Å². Here and below, physical constants are CODATA's. V1 is the highest filled band and C1 the lowest empty one. Here a transition counts as allowed if f reaches 0.05 along some axis, as forbidden if it stays under 0.001, and as weak in between. These are the lowest at the points of the further run, among those from at most the 11 highest filled bands to at most the 7 lowest empty ones, with r²SCAN+rVV10's own energies.

At Γ:

| ΔE (eV) | From | To | r² along x, y, z (Å²) | f along x | f along y | f along z | Kind |
| --- | --- | --- | --- | --- | --- | --- | --- |
| 3.330 | V1 (Au d 76% and F p 14%) | C1 (Au d 49% and F p 29%) | 0.0064, 0.0000, 0.0023 | 0.0056 | 0.0000 | 0.0020 | weak |
| 3.404 | V1 (Au d 76% and F p 14%) | C2 (Au d 48% and F p 29%) | 0.1681, 0.0000, 0.0751 | 0.1502 | 0.0000 | 0.0671 | allowed |
| 3.763 | V2 (Au d 74% and F p 17%) | C1 (Au d 49% and F p 29%) | 0.1263, 0.0000, 0.0628 | 0.1248 | 0.0000 | 0.0620 | allowed |
| 3.837 | V2 (Au d 74% and F p 17%) | C2 (Au d 48% and F p 29%) | 0.0091, 0.0000, 0.0060 | 0.0092 | 0.0000 | 0.0061 | weak |
| 3.904 | V3 (Au d 72% and F p 28%) | C1 (Au d 49% and F p 29%) | 0.0000, 0.0000, 0.0000 | 0.0000 | 0.0000 | 0.0000 | forbidden |
| 3.921 | V4 (Au d 73% and F p 26%) | C1 (Au d 49% and F p 29%) | 0.0000, 0.0000, 0.0001 | 0.0000 | 0.0000 | 0.0001 | forbidden |
| 3.972 | V5 (Au d 79% and F p 20%) | C1 (Au d 49% and F p 29%) | 0.0000, 0.0000, 0.0000 | 0.0000 | 0.0000 | 0.0000 | forbidden |
| 3.978 | V3 (Au d 72% and F p 28%) | C2 (Au d 48% and F p 29%) | 0.0000, 0.0001, 0.0000 | 0.0000 | 0.0001 | 0.0000 | forbidden |
| 3.986 | V1 (Au d 76% and F p 14%) | C3 (Au d 39%, F p 31% and Au s 16%) | 0.0001, 0.0000, 0.0000 | 0.0001 | 0.0000 | 0.0000 | forbidden |
| 3.995 | V4 (Au d 73% and F p 26%) | C2 (Au d 48% and F p 29%) | 0.0008, 0.0000, 0.0010 | 0.0009 | 0.0000 | 0.0010 | weak |
| 4.046 | V5 (Au d 79% and F p 20%) | C2 (Au d 48% and F p 29%) | 0.0000, 0.0002, 0.0000 | 0.0000 | 0.0002 | 0.0000 | forbidden |
| 4.093 | V1 (Au d 76% and F p 14%) | C4 (Au d 38%, F p 31% and Au s 15%) | 0.0615, 0.0000, 0.0207 | 0.0661 | 0.0000 | 0.0222 | allowed |

At (0.429, 0.5, 0):

| ΔE (eV) | From | To | r² along x, y, z (Å²) | f along x | f along y | f along z | Kind |
| --- | --- | --- | --- | --- | --- | --- | --- |
| 3.466 | V1 (Au d 74% and F p 16%) | C1 (Au d 29%, F p 28%, Au p 21% and Au s 12%) | 0.0000, 0.0000, 0.0000 | 0.0000 | 0.0000 | 0.0000 | forbidden |
| 3.536 | V1 (Au d 74% and F p 16%) | C2 (Au d 30%, F p 29%, Au p 20% and Au s 13%) | 0.0863, 0.0073, 0.0316 | 0.0801 | 0.0067 | 0.0293 | allowed |
| 3.787 | V2 (Au d 73%, F p 15% and Au s 11%) | C1 (Au d 29%, F p 28%, Au p 21% and Au s 12%) | 0.0549, 0.0306, 0.0209 | 0.0545 | 0.0304 | 0.0208 | allowed |
| 3.857 | V2 (Au d 73%, F p 15% and Au s 11%) | C2 (Au d 30%, F p 29%, Au p 20% and Au s 13%) | 0.0000, 0.0000, 0.0000 | 0.0000 | 0.0000 | 0.0000 | forbidden |
| 4.079 | V3 (Au d 80% and Au s 11%) | C1 (Au d 29%, F p 28%, Au p 21% and Au s 12%) | 0.0000, 0.0000, 0.0000 | 0.0000 | 0.0000 | 0.0000 | forbidden |
| 4.150 | V3 (Au d 80% and Au s 11%) | C2 (Au d 30%, F p 29%, Au p 20% and Au s 13%) | 0.0021, 1.7388, 0.0003 | 0.0022 | 1.8938 | 0.0004 | allowed |
| 4.213 | V4 (Au d 77% and Au s 12%) | C1 (Au d 29%, F p 28%, Au p 21% and Au s 12%) | 0.0021, 1.6949, 0.0003 | 0.0024 | 1.8743 | 0.0004 | allowed |
| 4.260 | V1 (Au d 74% and F p 16%) | C3 (F p 25%, Au s 24%, Au p 20% and Au d 18%) | 0.0000, 0.0000, 0.0000 | 0.0000 | 0.0000 | 0.0000 | forbidden |
| 4.284 | V4 (Au d 77% and Au s 12%) | C2 (Au d 30%, F p 29%, Au p 20% and Au s 13%) | 0.0000, 0.0000, 0.0000 | 0.0000 | 0.0000 | 0.0000 | forbidden |
| 4.525 | V1 (Au d 74% and F p 16%) | C4 (Au s 27%, F p 23%, Au p 19% and Au d 17%) | 0.0499, 0.5324, 0.0130 | 0.0593 | 0.6324 | 0.0155 | allowed |
| 4.581 | V2 (Au d 73%, F p 15% and Au s 11%) | C3 (F p 25%, Au s 24%, Au p 20% and Au d 18%) | 0.0091, 0.8682, 0.0030 | 0.0109 | 1.0439 | 0.0036 | allowed |
| 4.597 | V5 (Au d 83% and F p 16%) | C1 (Au d 29%, F p 28%, Au p 21% and Au s 12%) | 0.0000, 0.0000, 0.0000 | 0.0000 | 0.0000 | 0.0000 | forbidden |

The lowest transition, at Γ, goes from Au d 76% and F p 14% to Au d 49% and F p 29%. It is weak, with f = 0.006 along x. The lowest allowed one at the points listed lies 0.074 eV higher, at Γ.

#### The spectrum

These are rows of VASP's imaginary part, every 0.1 eV and then every 0.5, on the 7×2×2 mesh, from just under the gap, before any shift.

```
  frequency dependent IMAGINARY DIELECTRIC FUNCTION (independent particle, no local field effects) density-density
     E(ev)      X         Y         Z
    3.100000    0.000032    0.000000    0.000012
    3.200000    0.004647    0.000031    0.001813
    3.300000    0.134637    0.001794    0.052331
    3.400000    0.719363    0.017676    0.276955
    3.500000    0.765763    0.032555    0.292023
    3.600000    0.214524    0.014896    0.082030
    3.700000    0.270408    0.034076    0.114114
    3.800000    0.723480    0.080440    0.303369
    3.900000    0.333149    0.038296    0.139032
    4.000000    0.069805    0.425139    0.028790
    4.100000    0.117004    3.653562    0.047880
    4.200000    0.101185    6.002712    0.048970
    4.300000    0.092119    2.072800    0.056741
    4.400000    0.117647    0.653340    0.085160
    4.500000    0.162346    2.119537    0.123117
    4.600000    0.152284    3.271857    0.111794
    4.700000    0.133634    1.636458    0.101410
    4.800000    0.180606    0.522278    0.193127
    4.900000    0.206676    0.366751    0.302793
    5.000000    0.333361    0.457569    0.381885
    5.100000    0.480728    0.503724    0.327872
    5.200000    0.763009    0.394214    0.356348
    5.300000    1.096275    0.392615    0.414811
    5.400000    1.851656    1.552449    0.674132
    5.500000    2.028257    2.023544    0.775813
    5.600000    1.229923    1.128806    0.522251
    5.700000    1.215701    0.762696    0.608244
    5.800000    0.882635    0.528170    0.570997
    5.900000    1.102516    0.889735    0.521427
    6.000000    1.630024    1.371507    0.658144
    6.100000    1.004994    0.621058    0.538644
    6.200000    1.380906    0.186780    0.768450
    6.300000    1.032992    0.141877    0.684976
    6.400000    0.370668    0.200311    0.388327
    6.500000    0.326470    0.342779    0.278862
    6.600000    0.686193    0.343833    0.332923
    6.700000    0.927029    0.220560    0.407216
    6.800000    1.004331    0.282150    0.447355
    6.900000    0.707941    0.468501    0.461283
    7.000000    0.429703    0.560588    0.432452
    7.100000    0.448766    0.668120    0.383596
    7.200000    0.516117    0.511532    0.627776
    7.300000    0.483450    0.365980    0.872962
    7.400000    0.425916    0.205940    0.821147
    7.500000    0.421735    0.197383    1.041983
    7.600000    0.409709    0.212194    0.944557
    7.700000    0.550568    0.249248    1.286350
    7.800000    0.797186    0.308431    2.010355
    7.900000    0.989216    0.277602    2.909461
    8.000000    0.983535    0.223662    2.722875
    8.100000    0.962595    0.231667    2.480793
    8.200000    0.796672    0.302321    2.006336
    8.300000    0.666614    0.451602    1.636320
    8.400000    0.687599    0.488759    1.245106
    8.500000    0.816750    0.457068    1.232614
    8.600000    0.850763    0.449161    1.192455
    8.700000    0.728791    0.472659    0.849121
    8.800000    0.741183    0.456947    1.098788
    8.900000    0.681253    0.437187    0.953381
    9.000000    0.633380    0.483513    0.687759
    9.100000    0.718592    0.569573    0.838969
    9.200000    0.809342    0.612098    0.976052
    9.300000    0.821677    0.615406    1.101235
    9.400000    0.900863    0.619471    1.453089
    9.500000    0.910145    0.673881    1.179681
    9.600000    0.936681    0.800686    0.985650
    9.700000    1.026640    0.915065    0.980892
    9.800000    1.154984    1.012815    1.074832
    9.900000    1.250284    1.143550    1.192433
   10.000000    1.269154    1.329366    1.211971
   10.100000    1.366751    1.565870    1.252917
   10.200000    1.607817    1.758043    1.331090
   10.300000    1.761220    1.863820    1.557713
   10.400000    1.812568    1.941452    1.701554
   10.500000    1.984069    2.082645    1.855470
   10.600000    2.163746    2.154455    2.104263
   10.700000    2.218237    2.095917    2.378307
   10.800000    2.179159    2.153531    2.579666
   10.900000    2.180614    2.265908    2.473334
   11.000000    2.151136    2.461231    2.369037
   11.100000    2.122782    2.535056    2.343400
   11.200000    2.199949    2.550210    2.186931
   11.300000    2.183404    2.598577    2.087502
   11.400000    2.164461    2.743761    2.091503
   11.500000    2.199777    2.816085    2.209232
   11.600000    2.185123    2.709620    2.201567
   11.700000    2.174663    2.606840    2.155267
   11.800000    2.174840    2.659409    2.151697
   11.900000    2.171394    2.670262    2.144723
   12.000000    2.132571    2.554674    2.216048
   12.100000    2.158121    2.474491    2.197941
   12.200000    2.217691    2.376268    2.123698
   12.300000    2.215386    2.311142    1.970446
   12.400000    2.204317    2.251959    1.783866
   12.500000    2.150068    2.162643    1.774662
   12.600000    2.113030    2.129358    1.874923
   12.700000    2.052535    2.053383    1.721354
   12.800000    1.960895    1.852003    1.541478
   12.900000    1.914080    1.685600    1.467839
   13.000000    1.766850    1.598344    1.390050
   13.100000    1.668718    1.525809    1.349609
   13.200000    1.564236    1.469555    1.391624
   13.300000    1.473448    1.472544    1.351258
   13.500000    1.160269    1.317629    1.242979
   14.000000    1.055182    0.917366    1.032402
   14.500000    0.910577    0.876691    0.739854
   15.000000    0.842674    0.901915    0.773837
   15.500000    0.754961    0.776084    0.661683
   16.000000    0.842695    1.001246    0.686743
   16.500000    0.984742    1.124176    0.754399
   17.000000    1.106209    1.347532    0.831553
   17.500000    1.060472    1.610166    0.978486
   18.000000    1.077783    1.138016    1.199625
   18.500000    1.132194    0.991867    1.039513
   19.000000    1.227028    1.078980    1.311762
   19.500000    1.365059    1.187501    1.397116
   20.000000    1.542645    1.581444    1.449749
   20.500000    1.466720    1.252454    1.530986
   21.000000    1.446087    1.310102    1.459204
   21.500000    1.288004    1.276351    1.367561
   22.000000    1.127543    1.170894    1.125809
   22.500000    1.191816    0.987482    1.140762
   23.000000    1.166595    0.964529    1.211522
   23.500000    1.053128    1.046763    1.108699
```

Every transition under 30 eV was moved up by the 0.933 eV that brings the gap to HSE06's, with its dipole kept, and ε₁ was found again. That takes the mean static permittivity from 2.43 to 2.31, with principal values from 2.24 to 2.40.

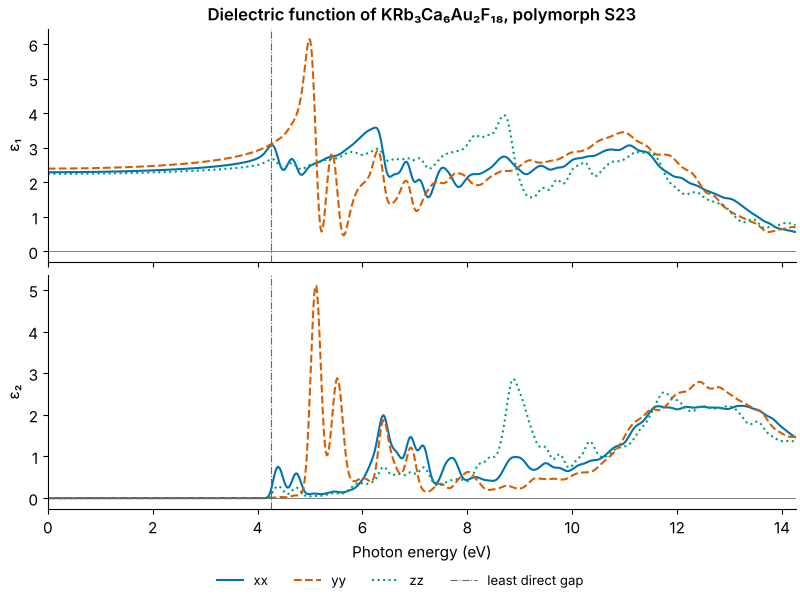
The real (top) and imaginary (bottom) diagonal parts of the dielectric tensor from independent transitions in r²SCAN+rVV10, moved up by 0.93 eV to HSE06's gap, smoothed by 0.05 eV.

The table gives the tensor that results, in the axes above, each value as a mean over 0.02 eV. The complex index is n + ik = √ε, the absorption coefficient is α = 4πk/λ, and the reflectance face on is |(√ε − 1)/(√ε + 1)|². In the table n, k and α are those of the mean of the tensor's diagonal, and R is the mean over its three principal polarisations.

| Energy (eV) | ε₁ xx | ε₁ yy | ε₁ zz | ε₁ xz | ε₂ xx | ε₂ yy | ε₂ zz | ε₂ xz | n | k | α (1/µm) | R (%) |
| --- | --- | --- | --- | --- | --- | --- | --- | --- | --- | --- | --- | --- |
| 0.0 | 2.29 | 2.40 | 2.25 | 0.01 | 0.00 | 0.00 | 0.00 | 0.00 | 1.521 | 0.000 | 0.00 | 4.3 |
| 0.5 | 2.30 | 2.40 | 2.25 | 0.01 | 0.00 | 0.00 | 0.00 | 0.00 | 1.522 | 0.000 | 0.00 | 4.3 |
| 1.0 | 2.31 | 2.42 | 2.26 | 0.01 | 0.00 | 0.00 | 0.00 | 0.00 | 1.525 | 0.000 | 0.00 | 4.3 |
| 1.5 | 2.32 | 2.44 | 2.27 | 0.01 | 0.00 | 0.00 | 0.00 | 0.00 | 1.531 | 0.000 | 0.00 | 4.4 |
| 2.0 | 2.35 | 2.47 | 2.29 | 0.01 | 0.00 | 0.00 | 0.00 | 0.00 | 1.540 | 0.000 | 0.00 | 4.5 |
| 2.5 | 2.38 | 2.53 | 2.32 | 0.02 | 0.00 | 0.00 | 0.00 | 0.00 | 1.552 | 0.000 | 0.00 | 4.7 |
| 3.0 | 2.43 | 2.60 | 2.35 | 0.02 | 0.00 | 0.00 | 0.00 | 0.00 | 1.569 | 0.000 | 0.00 | 4.9 |
| 3.3 | 2.48 | 2.66 | 2.38 | 0.02 | 0.00 | 0.00 | 0.00 | 0.00 | 1.583 | 0.000 | 0.00 | 5.1 |
| 3.4 | 2.49 | 2.69 | 2.39 | 0.03 | 0.00 | 0.00 | 0.00 | 0.00 | 1.589 | 0.000 | 0.00 | 5.2 |
| 3.5 | 2.51 | 2.72 | 2.41 | 0.03 | 0.00 | 0.00 | 0.00 | 0.00 | 1.595 | 0.000 | 0.00 | 5.3 |
| 3.6 | 2.54 | 2.75 | 2.42 | 0.03 | 0.00 | 0.00 | 0.00 | 0.00 | 1.603 | 0.000 | 0.00 | 5.4 |
| 3.7 | 2.56 | 2.78 | 2.43 | 0.04 | 0.00 | 0.00 | 0.00 | 0.00 | 1.611 | 0.000 | 0.00 | 5.5 |
| 3.8 | 2.60 | 2.82 | 2.45 | 0.05 | 0.00 | 0.00 | 0.00 | 0.00 | 1.620 | 0.000 | 0.00 | 5.6 |
| 3.9 | 2.64 | 2.87 | 2.47 | 0.06 | 0.00 | 0.00 | 0.00 | 0.00 | 1.631 | 0.000 | 0.00 | 5.7 |
| 4.0 | 2.69 | 2.92 | 2.50 | 0.07 | 0.00 | 0.00 | 0.00 | 0.00 | 1.645 | 0.000 | 0.00 | 5.9 |
| 4.1 | 2.79 | 2.98 | 2.55 | 0.11 | 0.00 | 0.00 | 0.00 | 0.00 | 1.664 | 0.000 | 0.00 | 6.2 |
| 4.2 | 2.98 | 3.05 | 2.63 | 0.20 | 0.00 | 0.00 | 0.00 | 0.00 | 1.700 | 0.000 | 0.00 | 6.7 |
| 4.3 | 3.16 | 3.15 | 2.71 | 0.28 | 0.48 | 0.01 | 0.19 | 0.30 | 1.735 | 0.065 | 2.83 | 7.4 |
| 4.4 | 2.62 | 3.24 | 2.50 | -0.11 | 0.87 | 0.03 | 0.33 | 0.54 | 1.674 | 0.123 | 5.48 | 7.1 |
| 4.5 | 2.27 | 3.36 | 2.38 | -0.44 | 0.39 | 0.02 | 0.15 | 0.23 | 1.635 | 0.057 | 2.60 | 6.0 |
| 4.6 | 2.64 | 3.56 | 2.54 | -0.45 | 0.18 | 0.02 | 0.07 | -0.06 | 1.707 | 0.027 | 1.25 | 6.8 |
| 4.7 | 2.69 | 3.80 | 2.57 | -0.27 | 0.62 | 0.07 | 0.26 | -0.40 | 1.740 | 0.092 | 4.39 | 7.6 |
| 4.8 | 2.17 | 4.18 | 2.35 | 0.18 | 0.51 | 0.05 | 0.21 | -0.33 | 1.705 | 0.076 | 3.71 | 7.0 |
| 4.9 | 2.29 | 5.22 | 2.42 | 0.20 | 0.10 | 0.20 | 0.04 | -0.03 | 1.819 | 0.031 | 1.52 | 8.1 |
| 5.0 | 2.49 | 6.72 | 2.52 | 0.10 | 0.10 | 2.44 | 0.04 | 0.05 | 1.989 | 0.216 | 10.95 | 10.6 |
| 5.1 | 2.54 | 3.77 | 2.56 | 0.02 | 0.11 | 5.95 | 0.05 | 0.05 | 1.809 | 0.563 | 29.11 | 12.4 |
| 5.2 | 2.61 | -0.05 | 2.60 | 0.00 | 0.09 | 3.30 | 0.05 | 0.01 | 1.377 | 0.417 | 21.97 | 12.2 |
| 5.3 | 2.70 | 1.49 | 2.66 | 0.02 | 0.11 | 0.68 | 0.07 | -0.02 | 1.513 | 0.095 | 5.08 | 4.8 |
| 5.4 | 2.75 | 3.10 | 2.69 | 0.06 | 0.15 | 1.52 | 0.11 | 0.00 | 1.696 | 0.175 | 9.59 | 7.5 |
| 5.5 | 2.77 | 2.26 | 2.69 | 0.03 | 0.16 | 3.17 | 0.12 | 0.04 | 1.641 | 0.350 | 19.51 | 9.5 |
| 5.6 | 2.84 | 0.31 | 2.75 | 0.02 | 0.13 | 2.30 | 0.09 | 0.00 | 1.433 | 0.294 | 16.66 | 10.3 |
| 5.7 | 2.97 | 0.66 | 2.86 | 0.04 | 0.16 | 0.68 | 0.15 | 0.02 | 1.475 | 0.112 | 6.46 | 5.9 |
| 5.8 | 3.06 | 1.38 | 2.89 | 0.01 | 0.20 | 0.39 | 0.27 | 0.02 | 1.567 | 0.093 | 5.45 | 5.2 |
| 5.9 | 3.23 | 1.80 | 2.84 | 0.04 | 0.28 | 0.42 | 0.38 | -0.06 | 1.624 | 0.111 | 6.64 | 5.9 |
| 6.0 | 3.35 | 1.95 | 2.77 | 0.21 | 0.43 | 0.49 | 0.35 | -0.02 | 1.646 | 0.129 | 7.84 | 6.2 |
| 6.1 | 3.51 | 2.08 | 2.85 | 0.20 | 0.67 | 0.45 | 0.34 | 0.23 | 1.683 | 0.144 | 8.93 | 6.7 |
| 6.2 | 3.55 | 2.49 | 2.91 | 0.00 | 0.96 | 0.33 | 0.38 | 0.29 | 1.735 | 0.160 | 10.08 | 7.6 |
| 6.3 | 3.64 | 3.14 | 3.02 | -0.08 | 1.51 | 1.11 | 0.55 | 0.26 | 1.831 | 0.288 | 18.42 | 9.6 |
| 6.4 | 2.78 | 2.12 | 2.79 | -0.28 | 2.19 | 2.14 | 0.82 | 0.28 | 1.680 | 0.510 | 33.08 | 10.3 |
| 6.5 | 2.04 | 1.28 | 2.57 | -0.51 | 1.47 | 1.32 | 0.59 | -0.04 | 1.454 | 0.387 | 25.51 | 6.5 |
| 6.6 | 2.28 | 1.43 | 2.71 | -0.19 | 1.17 | 0.87 | 0.55 | -0.50 | 1.490 | 0.289 | 19.34 | 5.6 |
| 6.7 | 2.21 | 1.65 | 2.65 | 0.38 | 1.01 | 0.55 | 0.60 | -0.33 | 1.492 | 0.242 | 16.40 | 5.2 |
| 6.8 | 2.64 | 2.10 | 2.68 | 0.49 | 0.92 | 0.65 | 0.52 | 0.19 | 1.588 | 0.220 | 15.19 | 5.8 |
| 6.9 | 2.46 | 1.91 | 2.70 | 0.05 | 1.62 | 1.34 | 0.65 | 0.70 | 1.582 | 0.382 | 26.68 | 7.8 |
| 7.0 | 1.87 | 1.06 | 2.61 | -0.65 | 1.16 | 0.95 | 0.56 | 0.32 | 1.397 | 0.319 | 22.62 | 5.9 |
| 7.1 | 2.21 | 1.30 | 2.75 | -0.52 | 1.21 | 0.25 | 0.67 | -0.36 | 1.465 | 0.243 | 17.46 | 4.6 |
| 7.2 | 1.59 | 1.66 | 2.46 | 0.05 | 1.26 | 0.14 | 0.77 | -0.42 | 1.404 | 0.258 | 18.81 | 4.6 |
| 7.3 | 1.58 | 1.90 | 2.37 | 0.16 | 0.51 | 0.17 | 0.47 | -0.14 | 1.403 | 0.136 | 10.06 | 3.3 |
| 7.4 | 2.09 | 2.03 | 2.55 | 0.17 | 0.29 | 0.30 | 0.30 | -0.02 | 1.494 | 0.100 | 7.49 | 4.1 |
| 7.5 | 2.46 | 1.97 | 2.74 | 0.14 | 0.55 | 0.37 | 0.30 | 0.15 | 1.552 | 0.131 | 9.98 | 4.9 |
| 7.6 | 2.37 | 1.99 | 2.83 | -0.13 | 0.89 | 0.26 | 0.39 | 0.24 | 1.557 | 0.164 | 12.63 | 5.3 |
| 7.7 | 2.17 | 2.19 | 2.87 | -0.27 | 1.00 | 0.23 | 0.44 | -0.06 | 1.563 | 0.177 | 13.83 | 5.5 |
| 7.8 | 1.83 | 2.29 | 2.90 | -0.02 | 0.85 | 0.43 | 0.46 | -0.15 | 1.541 | 0.187 | 14.77 | 5.3 |
| 7.9 | 1.92 | 2.24 | 2.94 | -0.03 | 0.47 | 0.53 | 0.45 | -0.03 | 1.546 | 0.157 | 12.55 | 5.0 |
| 8.0 | 2.16 | 2.14 | 3.07 | -0.02 | 0.42 | 0.66 | 0.38 | -0.04 | 1.574 | 0.155 | 12.55 | 5.4 |
| 8.1 | 2.25 | 1.93 | 3.36 | -0.08 | 0.50 | 0.56 | 0.51 | -0.02 | 1.594 | 0.165 | 13.54 | 5.7 |
| 8.2 | 2.23 | 1.91 | 3.35 | -0.10 | 0.51 | 0.41 | 0.84 | -0.14 | 1.591 | 0.184 | 15.31 | 5.6 |
| 8.3 | 2.28 | 1.96 | 3.28 | 0.04 | 0.44 | 0.25 | 0.83 | -0.17 | 1.592 | 0.158 | 13.31 | 5.5 |
| 8.4 | 2.38 | 2.12 | 3.40 | 0.10 | 0.43 | 0.19 | 0.99 | -0.12 | 1.631 | 0.164 | 13.93 | 6.1 |
| 8.5 | 2.49 | 2.21 | 3.37 | 0.15 | 0.40 | 0.21 | 0.96 | 0.00 | 1.648 | 0.159 | 13.74 | 6.3 |
| 8.6 | 2.68 | 2.30 | 3.78 | -0.01 | 0.48 | 0.23 | 1.11 | 0.12 | 1.718 | 0.177 | 15.44 | 7.3 |
| 8.7 | 2.77 | 2.34 | 4.00 | -0.21 | 0.71 | 0.29 | 1.71 | -0.11 | 1.761 | 0.256 | 22.59 | 8.3 |
| 8.8 | 2.67 | 2.32 | 3.72 | 0.11 | 0.95 | 0.30 | 2.68 | -0.36 | 1.745 | 0.375 | 33.42 | 9.2 |
| 8.9 | 2.48 | 2.36 | 2.57 | 0.31 | 0.99 | 0.24 | 2.92 | -0.12 | 1.628 | 0.425 | 38.31 | 8.9 |
| 9.0 | 2.36 | 2.48 | 2.07 | 0.39 | 0.99 | 0.22 | 2.54 | 0.07 | 1.568 | 0.398 | 36.30 | 8.1 |
| 9.1 | 2.22 | 2.59 | 1.63 | 0.13 | 0.87 | 0.27 | 2.17 | 0.33 | 1.509 | 0.366 | 33.75 | 7.4 |
| 9.2 | 2.28 | 2.66 | 1.57 | -0.03 | 0.69 | 0.40 | 1.73 | 0.15 | 1.506 | 0.312 | 29.14 | 6.7 |
| 9.3 | 2.42 | 2.59 | 1.57 | -0.05 | 0.67 | 0.50 | 1.37 | 0.15 | 1.506 | 0.281 | 26.52 | 6.0 |
| 9.4 | 2.51 | 2.57 | 1.85 | -0.05 | 0.76 | 0.46 | 1.18 | 0.01 | 1.542 | 0.260 | 24.79 | 5.9 |
| 9.5 | 2.42 | 2.59 | 1.79 | 0.06 | 0.87 | 0.45 | 1.28 | 0.11 | 1.532 | 0.283 | 27.25 | 6.0 |
| 9.6 | 2.35 | 2.63 | 1.81 | -0.09 | 0.76 | 0.46 | 0.92 | 0.14 | 1.522 | 0.235 | 22.82 | 5.4 |
| 9.7 | 2.43 | 2.65 | 2.16 | -0.10 | 0.73 | 0.46 | 0.99 | 0.04 | 1.571 | 0.231 | 22.75 | 5.8 |
| 9.8 | 2.42 | 2.71 | 1.93 | -0.07 | 0.72 | 0.44 | 1.08 | 0.03 | 1.552 | 0.240 | 23.87 | 5.8 |
| 9.9 | 2.52 | 2.81 | 2.05 | -0.10 | 0.63 | 0.46 | 0.72 | 0.02 | 1.580 | 0.190 | 19.10 | 5.7 |
| 10.0 | 2.66 | 2.88 | 2.40 | -0.12 | 0.69 | 0.55 | 0.76 | -0.07 | 1.639 | 0.203 | 20.55 | 6.4 |
| 10.1 | 2.70 | 2.89 | 2.48 | 0.02 | 0.79 | 0.60 | 0.96 | -0.16 | 1.657 | 0.237 | 24.25 | 6.9 |
| 10.2 | 2.71 | 2.91 | 2.58 | 0.17 | 0.81 | 0.62 | 1.02 | -0.02 | 1.671 | 0.244 | 25.26 | 7.2 |
| 10.3 | 2.76 | 2.98 | 2.53 | 0.03 | 0.88 | 0.62 | 1.40 | 0.17 | 1.685 | 0.286 | 29.88 | 7.8 |
| 10.4 | 2.75 | 3.09 | 2.14 | -0.12 | 0.91 | 0.64 | 1.28 | 0.03 | 1.656 | 0.286 | 30.17 | 7.5 |
| 10.5 | 2.82 | 3.21 | 2.23 | -0.03 | 0.92 | 0.75 | 1.01 | -0.05 | 1.680 | 0.266 | 28.28 | 7.4 |
| 10.6 | 2.91 | 3.26 | 2.41 | 0.02 | 0.99 | 0.88 | 0.98 | -0.02 | 1.713 | 0.277 | 29.81 | 7.9 |
| 10.7 | 2.96 | 3.30 | 2.55 | 0.03 | 1.11 | 0.98 | 1.03 | 0.00 | 1.740 | 0.299 | 32.46 | 8.4 |
| 10.8 | 2.94 | 3.37 | 2.62 | 0.03 | 1.23 | 1.10 | 1.16 | 0.06 | 1.757 | 0.331 | 36.18 | 8.9 |
| 10.9 | 2.93 | 3.44 | 2.61 | -0.04 | 1.27 | 1.26 | 1.21 | 0.07 | 1.765 | 0.353 | 39.02 | 9.1 |
| 11.0 | 3.02 | 3.46 | 2.67 | -0.05 | 1.31 | 1.48 | 1.23 | 0.01 | 1.787 | 0.376 | 41.92 | 9.6 |
| 11.1 | 3.09 | 3.37 | 2.77 | -0.01 | 1.53 | 1.71 | 1.30 | -0.01 | 1.804 | 0.418 | 47.07 | 10.2 |
| 11.2 | 2.99 | 3.24 | 2.90 | 0.00 | 1.73 | 1.84 | 1.47 | 0.01 | 1.805 | 0.466 | 52.88 | 10.7 |
| 11.3 | 2.90 | 3.14 | 2.85 | 0.01 | 1.79 | 1.91 | 1.67 | 0.01 | 1.792 | 0.499 | 57.18 | 10.9 |
| 11.4 | 2.90 | 3.09 | 2.87 | 0.02 | 1.91 | 2.02 | 1.79 | 0.06 | 1.798 | 0.530 | 61.26 | 11.3 |
| 11.5 | 2.79 | 2.93 | 2.87 | -0.05 | 2.11 | 2.15 | 2.02 | 0.09 | 1.790 | 0.585 | 68.19 | 11.9 |
| 11.6 | 2.57 | 2.79 | 2.76 | -0.09 | 2.22 | 2.11 | 2.28 | 0.04 | 1.760 | 0.626 | 73.62 | 12.1 |
| 11.7 | 2.39 | 2.81 | 2.49 | -0.09 | 2.20 | 2.12 | 2.53 | 0.00 | 1.732 | 0.659 | 78.18 | 12.3 |
| 11.8 | 2.31 | 2.80 | 2.11 | -0.07 | 2.17 | 2.22 | 2.54 | -0.05 | 1.694 | 0.682 | 81.58 | 12.4 |
| 11.9 | 2.20 | 2.76 | 1.93 | 0.00 | 2.17 | 2.40 | 2.39 | -0.05 | 1.667 | 0.696 | 83.99 | 12.3 |
| 12.0 | 2.15 | 2.58 | 1.82 | 0.01 | 2.12 | 2.52 | 2.36 | 0.02 | 1.639 | 0.711 | 86.48 | 12.3 |
| 12.1 | 2.13 | 2.43 | 1.66 | -0.04 | 2.17 | 2.55 | 2.25 | 0.04 | 1.610 | 0.722 | 88.49 | 12.3 |
| 12.2 | 2.01 | 2.35 | 1.66 | -0.07 | 2.20 | 2.56 | 2.10 | 0.01 | 1.589 | 0.720 | 89.09 | 12.0 |
| 12.3 | 1.94 | 2.26 | 1.71 | -0.07 | 2.16 | 2.70 | 2.08 | -0.01 | 1.583 | 0.731 | 91.10 | 12.1 |
| 12.4 | 1.90 | 2.04 | 1.73 | -0.09 | 2.19 | 2.80 | 2.17 | -0.04 | 1.570 | 0.760 | 95.51 | 12.5 |
| 12.5 | 1.80 | 1.77 | 1.57 | -0.05 | 2.20 | 2.77 | 2.23 | -0.10 | 1.526 | 0.785 | 99.48 | 12.7 |
| 12.6 | 1.74 | 1.67 | 1.49 | 0.00 | 2.17 | 2.62 | 2.16 | -0.09 | 1.495 | 0.775 | 99.00 | 12.4 |
| 12.7 | 1.68 | 1.63 | 1.44 | 0.03 | 2.18 | 2.64 | 2.16 | -0.08 | 1.482 | 0.784 | 100.88 | 12.5 |
| 12.8 | 1.62 | 1.46 | 1.39 | 0.06 | 2.17 | 2.68 | 2.14 | -0.04 | 1.458 | 0.799 | 103.68 | 12.7 |
| 12.9 | 1.55 | 1.28 | 1.34 | 0.04 | 2.15 | 2.59 | 2.19 | 0.01 | 1.428 | 0.809 | 105.72 | 12.8 |
| 13.0 | 1.54 | 1.17 | 1.17 | 0.00 | 2.14 | 2.50 | 2.22 | 0.02 | 1.400 | 0.816 | 107.57 | 12.9 |
| 13.1 | 1.48 | 1.08 | 1.01 | -0.02 | 2.20 | 2.41 | 2.15 | 0.01 | 1.367 | 0.825 | 109.47 | 13.1 |
| 13.2 | 1.36 | 1.01 | 0.87 | -0.03 | 2.22 | 2.34 | 2.03 | -0.02 | 1.328 | 0.827 | 110.60 | 13.1 |
| 13.3 | 1.25 | 0.94 | 0.83 | -0.02 | 2.21 | 2.27 | 1.84 | -0.04 | 1.293 | 0.814 | 109.76 | 12.7 |
| 13.4 | 1.13 | 0.86 | 0.93 | 0.01 | 2.17 | 2.19 | 1.75 | -0.05 | 1.272 | 0.802 | 108.89 | 12.4 |
| 13.5 | 1.05 | 0.82 | 0.92 | 0.03 | 2.12 | 2.13 | 1.85 | -0.03 | 1.259 | 0.809 | 110.63 | 12.5 |
| 13.6 | 0.93 | 0.69 | 0.71 | 0.03 | 2.08 | 2.10 | 1.80 | -0.02 | 1.207 | 0.826 | 113.90 | 13.1 |
| 13.7 | 0.85 | 0.56 | 0.68 | 0.04 | 1.98 | 1.92 | 1.58 | 0.00 | 1.151 | 0.793 | 110.08 | 12.4 |
| 13.8 | 0.78 | 0.57 | 0.72 | 0.02 | 1.94 | 1.73 | 1.50 | 0.03 | 1.128 | 0.763 | 106.68 | 11.7 |
| 13.9 | 0.67 | 0.62 | 0.75 | 0.00 | 1.81 | 1.62 | 1.41 | 0.01 | 1.103 | 0.733 | 103.21 | 11.0 |
| 14.0 | 0.65 | 0.65 | 0.80 | -0.01 | 1.70 | 1.55 | 1.36 | 0.02 | 1.092 | 0.703 | 99.79 | 10.3 |
| 14.1 | 0.61 | 0.68 | 0.84 | -0.03 | 1.60 | 1.48 | 1.37 | -0.01 | 1.086 | 0.684 | 97.70 | 9.9 |
| 14.2 | 0.59 | 0.71 | 0.78 | 0.00 | 1.51 | 1.47 | 1.38 | -0.02 | 1.073 | 0.676 | 97.26 | 9.7 |
| 14.5 | 0.71 | 0.59 | 0.72 | -0.03 | 1.12 | 1.23 | 1.19 | -0.01 | 1.007 | 0.586 | 86.11 | 7.9 |
| 15.0 | 0.86 | 0.95 | 0.77 | 0.01 | 1.03 | 0.95 | 1.01 | -0.01 | 1.044 | 0.477 | 72.52 | 5.3 |
| 15.5 | 1.04 | 1.09 | 1.02 | 0.02 | 0.92 | 0.87 | 0.75 | 0.03 | 1.094 | 0.386 | 60.64 | 3.5 |
| 16.0 | 1.14 | 1.10 | 1.11 | -0.01 | 0.87 | 0.86 | 0.80 | 0.04 | 1.122 | 0.376 | 60.90 | 3.4 |
| 16.5 | 1.20 | 1.32 | 1.17 | 0.03 | 0.73 | 0.75 | 0.64 | -0.01 | 1.150 | 0.307 | 51.38 | 2.5 |
| 17.0 | 1.49 | 1.49 | 1.38 | -0.01 | 0.93 | 1.01 | 0.70 | 0.05 | 1.255 | 0.350 | 60.36 | 3.6 |
| 17.5 | 1.46 | 1.55 | 1.48 | -0.02 | 1.03 | 1.19 | 0.78 | -0.02 | 1.284 | 0.390 | 69.11 | 4.4 |
| 18.0 | 1.39 | 1.31 | 1.50 | 0.00 | 1.12 | 1.32 | 0.81 | -0.07 | 1.259 | 0.431 | 78.69 | 4.9 |
| 18.5 | 1.28 | 1.12 | 1.51 | 0.05 | 1.02 | 1.69 | 0.94 | 0.00 | 1.242 | 0.491 | 92.03 | 5.9 |
| 19.0 | 1.31 | 0.87 | 1.42 | 0.01 | 1.07 | 1.07 | 1.19 | 0.03 | 1.190 | 0.465 | 89.61 | 5.3 |
| 19.5 | 1.49 | 1.11 | 1.53 | 0.03 | 1.17 | 0.99 | 1.06 | -0.07 | 1.249 | 0.430 | 85.01 | 4.8 |
| 20.0 | 1.33 | 1.23 | 1.41 | 0.02 | 1.23 | 1.09 | 1.32 | 0.07 | 1.248 | 0.486 | 98.45 | 5.6 |
| 20.5 | 1.34 | 1.32 | 1.38 | 0.01 | 1.39 | 1.26 | 1.42 | 0.02 | 1.276 | 0.532 | 110.54 | 6.6 |
| 21.0 | 1.22 | 0.91 | 1.17 | -0.01 | 1.60 | 1.59 | 1.44 | -0.01 | 1.224 | 0.630 | 134.19 | 8.5 |
| 21.5 | 0.99 | 0.85 | 1.12 | 0.01 | 1.50 | 1.21 | 1.54 | 0.01 | 1.165 | 0.609 | 132.62 | 7.9 |
| 22.0 | 0.79 | 0.92 | 0.77 | -0.02 | 1.45 | 1.32 | 1.42 | 0.04 | 1.107 | 0.631 | 140.76 | 8.5 |
| 22.5 | 0.59 | 0.67 | 0.55 | -0.01 | 1.25 | 1.25 | 1.26 | -0.04 | 1.000 | 0.628 | 143.23 | 9.0 |
| 23.0 | 0.66 | 0.51 | 0.72 | 0.00 | 1.13 | 1.11 | 1.14 | 0.01 | 0.979 | 0.575 | 134.02 | 7.9 |
| 23.5 | 0.64 | 0.60 | 0.75 | 0.01 | 1.19 | 0.99 | 1.15 | -0.01 | 0.989 | 0.562 | 133.78 | 7.4 |
| 24.0 | 0.46 | 0.58 | 0.66 | 0.02 | 1.08 | 0.93 | 1.21 | -0.03 | 0.943 | 0.568 | 138.28 | 8.0 |
| 24.5 | 0.45 | 0.62 | 0.60 | 0.04 | 1.01 | 1.06 | 1.13 | 0.02 | 0.937 | 0.569 | 141.21 | 8.1 |

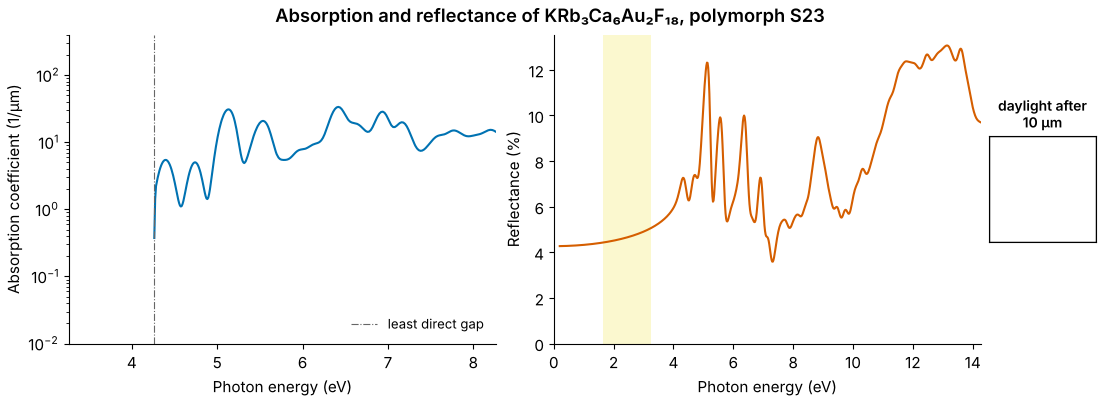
The absorption coefficient of the mean permittivity (left), and the reflectance face on as a mean over polarisations, smoothed by 0.05 eV (middle), moved up by 0.93 eV to HSE06's gap. Yellow marks the visible range. The square is the colour of daylight after 10 µm of the crystal, with no loss to reflection.

Daylight that has passed 10 µm of the crystal has the CIELAB coordinates L* 100, a* 0, b* 0, which is colourless. With no shift it has L* 100, a* 0, b* 0, which is colourless. Daylight and the eye are the CIE's standards, D65 and the observer of 1931. Excitons, which are left out, absorb below the gap, and so could colour it.

These are the most prominent peaks of the mean ε₂ between bands below 14 eV, after smoothing by 0.1 eV. The shares are those of the transitions within 0.25 eV of each, by the shells on which they start and end.

| Energy (eV) | ε₂ | Largest shares |
| --- | --- | --- |
| 5.12 | 1.33 | Au d → Au d 27%, Au d → F p 23% and Au d → Au p 10% |
| 5.52 | 0.85 | Au d → F p 20%, Au d → Au d 19% and Au d → Au s 16% |
| 6.42 | 1.30 | Au d → F p 17%, Au d → Au p 16% and Au d → Au d 13% |
| 6.92 | 0.96 | Au d → Au p 16%, Au d → F p 14% and Au d → Au s 10% |
| 8.90 | 1.29 | F p → Au d 26%, F p → F p 21% and F p → Au s 9% |
| 12.46 | 2.37 | F p → Ca d 60% |

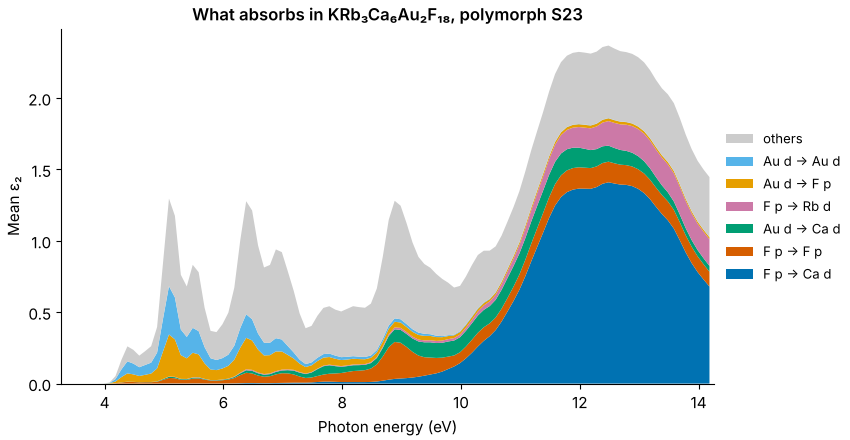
The mean ε₂, moved up by 0.93 eV to HSE06's gap, smoothed by 0.1 eV and split by the shells on which its transitions start and end. The shares are those at the coarser mesh's points, by the states' weights in the atoms' spheres.

#### Energy loss and films

A fast electron loses energy in proportion to −Im(1/ε), which peaks at a plasmon, where ε₁ passes through zero. A peak at which ε₁ stays far from zero comes from transitions between bands, and the main plasmon can lie above the range shown. Local fields, which are left out, move such peaks, and transitions above 30 eV count here only by their static part. The curve is highest near the end of its range, and isn't reliable there, since local fields can damp such a rise strongly and the calculated bands are running out.

A free-standing film of thickness d passes the share |(1 − r²) e^(iδ) / (1 − r² e^(2iδ))|² of the light, with r = (√ε − 1)/(√ε + 1) and δ = 2π √ε d/λ. The table gives it in %, for the mean permittivity.

| Wavelength (nm) | 50 nm | 200 nm | 1000 nm |
| --- | --- | --- | --- |
| 193 | 17.7 | 0.1 | 0.0 |
| 248 | 49.7 | 9.1 | 0.0 |
| 355 | 81.4 | 92.3 | 100.0 |
| 405 | 83.8 | 82.4 | 90.8 |
| 486 | 87.2 | 89.2 | 84.5 |
| 589 | 90.3 | 99.6 | 91.7 |
| 656 | 91.9 | 99.3 | 88.0 |
| 1064 | 96.5 | 84.7 | 97.1 |
| 1550 | 98.3 | 85.6 | 99.8 |
| 2500 | 99.3 | 91.8 | 93.1 |

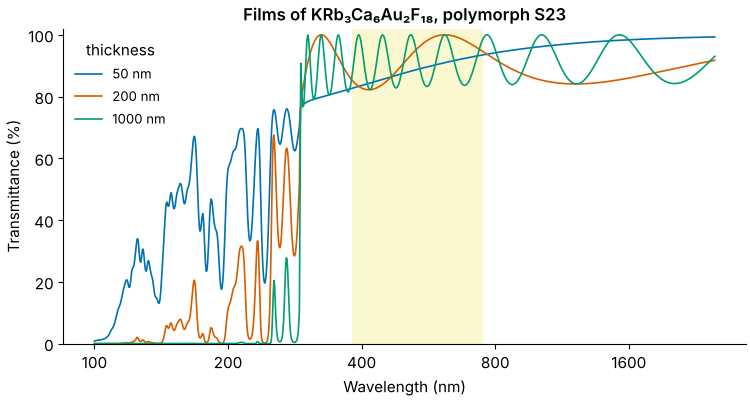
The transmittance of free-standing films of fine grains, with their interference fringes, moved up by 0.93 eV to HSE06's gap. Yellow marks the visible range.

#### Refractive index

Under the gap the principal indices are the roots of the tensor's eigenvalues, and the birefringence is the greatest less the least. The lattice's part, which lowers the index in the infrared, is left out.

| Wavelength (nm) | Least | Middle | Greatest | Mean | Birefringence |
| --- | --- | --- | --- | --- | --- |
| 355 | 1.548 | 1.588 | 1.648 | 1.594 | 0.100 |
| 405 | 1.534 | 1.564 | 1.616 | 1.571 | 0.083 |
| 486 | 1.521 | 1.546 | 1.591 | 1.553 | 0.070 |
| 589 | 1.513 | 1.535 | 1.576 | 1.542 | 0.063 |
| 656 | 1.510 | 1.531 | 1.570 | 1.537 | 0.060 |
| 1064 | 1.503 | 1.521 | 1.557 | 1.527 | 0.054 |
| 1550 | 1.500 | 1.518 | 1.553 | 1.524 | 0.052 |
| 2500 | 1.499 | 1.516 | 1.550 | 1.522 | 0.051 |
| 5000 | 1.498 | 1.516 | 1.549 | 1.521 | 0.051 |

The Abbe number is (n₅₈₉ − 1)/(n₄₈₆ − n₆₅₆) = 0.5415/0.01578 = 34. Infrared phonons and excitons, which are missing, would both lower it.

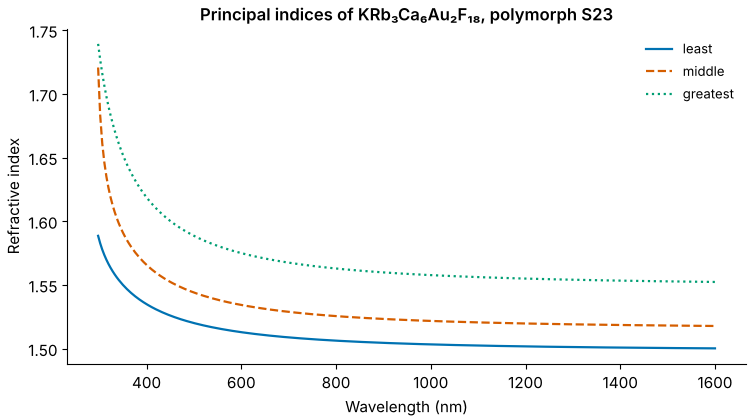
The three principal refractive indices where the crystal doesn't absorb by direct transitions, moved up by 0.93 eV to HSE06's gap. The lattice's part is left out.

Up to 3.20 eV the mean permittivity fits Sellmeier's form n² = 1.8320 + 0.4815 λ²/(λ² − 0.04031), with λ in µm, and misses by 1.6e-04 as a root mean square. From it come the group index, n − λ dn/dλ, and the dispersion of the group velocity, λ³/(2πc²) d²n/dλ². The lattice's part, which turns the dispersion negative in the infrared, is left out.

| Wavelength (nm) | Index | Group index | Dispersion (fs²/mm) |
| --- | --- | --- | --- |
| 405 | 1.572 | 1.704 | 401 |
| 486 | 1.553 | 1.630 | 250 |
| 589 | 1.542 | 1.588 | 169 |
| 656 | 1.537 | 1.573 | 141 |
| 1064 | 1.527 | 1.539 | 71 |
| 1550 | 1.524 | 1.529 | 46 |
| 2500 | 1.522 | 1.524 | 28 |

#### Excitons

The gap is indirect, so this is the exciton between the two band edges, and not the one that light makes directly. The band structure's run gave the edges' curvatures along x, y and z, as inverse masses in units of the free electron's: 0.031, 0.787, 0.000 for holes and 0.136, 0.388, 0.105 for electrons. Their means are 0.273 and 0.210, so the reduced mass is μ = 1/(0.273 + 0.210) = 2.073. With the electronic permittivity ε = 2.31, the hydrogen model binds an exciton by 13.606 eV × μ/ε² = 5271 meV, at a radius of 0.529 Å × ε/μ = 0.6 Å. That radius is under 8 Å, the least at which the model is trusted here, so the number only says that the exciton is tightly bound.

#### Error bars

Each value was found again from the coarser mesh's spectrum, and with the gap raised by its own error bar. Its error bar is the root of the sum of the two changes' squares. That covers the sampling of the Brillouin zone alone. The last column has each value with r²SCAN+rVV10's own gap, and so shows how much it hangs on the functional. Neither covers excitons, local fields or the lattice's motion.

|  | Finer mesh | Coarser mesh | Gap raised by its error bar | ± | With no shift |
| --- | --- | --- | --- | --- | --- |
| Mean electronic permittivity after the shift | 2.313 | 2.308 | 2.305 | 0.010 | 2.433 |
| Least principal permittivity | 2.245 | 2.245 | 2.238 | 0.007 | 2.346 |
| Greatest principal permittivity | 2.399 | 2.386 | 2.390 | 0.016 | 2.540 |
| Mean index at 589 nm | 1.5415 | 1.5393 | 1.5383 | 0.0040 | 1.5930 |
| Birefringence at 589 nm without local fields | 0.0626 | 0.0575 | 0.0614 | 0.0052 | 0.0856 |
| Abbe number | 34.3 | 34.9 | 35.4 | 1.2 | 20.3 |
| Energy at which absorption first reaches 1 per µm (eV) | 4.270 | 4.270 | 4.335 | 0.065 | 3.334 |
| Absorption 0.5 eV above the least direct gap (1/µm) | 4.80 | 4.05 | 4.87 | 0.76 | 3.84 |
| Absorption 1 eV above the least direct gap (1/µm) | 8.21 | 15.30 | 8.32 | 7.09 | 6.61 |
| Reflectance at 589 nm (%) | 4.54 | 4.51 | 4.50 | 0.05 | 5.23 |

The error bar of HSE06's gaps is the 0.0711 eV between its two meshes, and covers the mesh alone.

#### Limits

The least gap is 0.55 eV under the least direct one, and absorption between the two, which needs a phonon, is left out.

The shift rests on HSE06. Another hybrid can give another gap, which the error bars don't cover.

The exciton's radius is too small for the hydrogen model, so its binding is only a rough size.

Local fields differ between the axes, so they can change the birefringence by far more than its error bar here. A self-consistent response to a field includes them, and this spectrum doesn't.

Gaussians at a few k-points give the absorption just above the edge as separate bumps, and what they spill under the least direct gap is cut from ε₂ but kept in ε₁. So the onset and any thin film's efficiency are rough.



Further known sources of error: the limited number of empty bands.

## Carrier masses of KRb3Ca6Au2F18 (S23)

The bands are VASP's, in r²SCAN, with a Hubbard U where the polymorph has one.

The values are those of state S23, which stands for the polymorph.

### The bands

The cell, in Å, is the one relaxed in r²SCAN+rVV10, with 60 atoms. Tensors below are in its Cartesian frame, directions in square brackets are the nearest short multiples of its vectors, within 8°, and k-points are fractions of its reciprocal vectors.

```
    0.0000    -3.5246     0.0000
  -12.1703     0.0000     0.0084
    0.1516     0.0000   -22.4846
```

The density was found in r²SCAN without spin–orbit coupling, in VASP, with plane waves to 500 eV on a 7×2×2 mesh. rVV10, which serves the forces, is left out.

VASP printed these iterations, with the energy, its change and the residuals:

```
       N       E                     dE             d eps       ncg     rms          rms(c)
DAV:   1    -0.772614405316E+03   -0.77261E+03   -0.15346E+01 16032   0.206E+01    0.363E+01
DAV:   2    -0.772187230899E+03    0.42717E+00   -0.32411E+00 16408   0.116E+01    0.262E+01
DAV:   3    -0.772205056644E+03   -0.17826E-01   -0.12274E+00 18840   0.525E+00    0.528E+00
DAV:   4    -0.772152400256E+03    0.52656E-01   -0.28989E-01 17896   0.359E+00    0.264E+00
DAV:   5    -0.772152313034E+03    0.87222E-04   -0.64565E-02 19344   0.934E-01    0.122E+00
DAV:   6    -0.772150875548E+03    0.14375E-02   -0.77851E-03 19192   0.483E-01    0.126E+00
DAV:   7    -0.772150085886E+03    0.78966E-03   -0.14832E-03 15288   0.175E-01    0.816E-01
DAV:   8    -0.772148265538E+03    0.18203E-02   -0.37358E-03 17288   0.362E-01    0.569E-01
DAV:   9    -0.772148346361E+03   -0.80823E-04   -0.13923E-03 15096   0.159E-01    0.388E-01
DAV:  10    -0.772148334045E+03    0.12316E-04   -0.89171E-05  7496   0.664E-02    0.342E-01
DAV:  11    -0.772148202709E+03    0.13134E-03   -0.90160E-05  7424   0.788E-02    0.184E-01
DAV:  12    -0.772147935746E+03    0.26696E-03   -0.26039E-03 16200   0.248E-01    0.571E-01
DAV:  13    -0.772147844090E+03    0.91656E-04   -0.35843E-04  9184   0.103E-01    0.491E-01
DAV:  14    -0.772147823741E+03    0.20349E-04   -0.88490E-05  7408   0.684E-02    0.456E-01
DAV:  15    -0.772147798213E+03    0.25528E-04   -0.56419E-05  7192   0.544E-02    0.398E-01
DAV:  16    -0.772147732650E+03    0.65564E-04   -0.36494E-04  9224   0.107E-01    0.459E-02
DAV:  17    -0.772147788116E+03   -0.55466E-04   -0.12722E-04  7128   0.799E-02    0.375E-02
DAV:  18    -0.772147797057E+03   -0.89411E-05   -0.87997E-05  7040   0.639E-02
   1 F= -.77214780E+03 E0= -.77214780E+03  d E =-.176076E-44
```

Transport needs the bands' slopes within a few kT of each edge, which a uniform mesh smooths over where a valley is narrow. So the levels were found on a 12×4×2 mesh, and its spacing was then halved, up to three times, wherever a band bends sharply near an edge. That gave 72 distinct k-points, 42 of them on the uniform mesh. 5 valence and 4 conduction bands come within 1.2 eV of the edges, and BoltzTraP2 fitted each by a Fourier series that reaches 90 Å in real space. The density, the levels and the fit took 16679 s on 16 CPUs (AMD EPYC).

These are the levels in eV that VASP returned at those k-points, beginning with the nearest to either edge. V1 is the highest valence level and C1 the lowest conduction level.

| k | V3 | V2 | V1 | C1 | C2 | C3 |
| --- | --- | --- | --- | --- | --- | --- |
| (0.5, 0.5, 0) | 1.5334 | 1.7576 | 2.0571 | 5.7497 | 5.8414 | 6.2060 |
| (0.5, 0.5, 0.25) | 1.5334 | 1.7576 | 2.0571 | 5.7497 | 5.8414 | 6.2059 |
| (0.5, 0.5, 0.5) | 1.5334 | 1.7576 | 2.0570 | 5.7497 | 5.8414 | 6.2059 |
| (0, 0, 0) | 0.8577 | 1.0006 | 1.4351 | 4.7916 | 4.8628 | 5.4524 |
| (0.5, 0.375, −0.25) | 1.5336 | 1.7574 | 2.0567 | 5.7497 | 5.8413 | 6.2055 |
| (0.5, 0.375, 0) | 1.5336 | 1.7574 | 2.0566 | 5.7496 | 5.8413 | 6.2056 |
| (0.5, 0.375, 0.25) | 1.5336 | 1.7574 | 2.0566 | 5.7497 | 5.8413 | 6.2056 |
| (0.5, 0.375, 0.5) | 1.5336 | 1.7574 | 2.0566 | 5.7497 | 5.8413 | 6.2055 |
| (0.5, 0.25, 0) | 1.5339 | 1.7569 | 2.0554 | 5.7496 | 5.8409 | 6.2046 |
| (0.5, 0.25, 0.5) | 1.5339 | 1.7569 | 2.0554 | 5.7496 | 5.8409 | 6.2045 |
| (0.5, 0.25, 0.25) | 1.5339 | 1.7569 | 2.0554 | 5.7496 | 5.8409 | 6.2045 |
| (0.5, 0.25, −0.25) | 1.5339 | 1.7568 | 2.0554 | 5.7496 | 5.8409 | 6.2045 |
| (0.5, 0.125, 0) | 1.5342 | 1.7563 | 2.0543 | 5.7495 | 5.8405 | 6.2035 |
| (0.5, 0.125, 0.25) | 1.5342 | 1.7564 | 2.0543 | 5.7495 | 5.8405 | 6.2036 |
| (0.5, 0.125, 0.5) | 1.5342 | 1.7564 | 2.0543 | 5.7495 | 5.8405 | 6.2036 |
| (0.5, 0.125, −0.25) | 1.5342 | 1.7563 | 2.0543 | 5.7495 | 5.8405 | 6.2035 |
| (0.5, 0, 0) | 1.5343 | 1.7561 | 2.0538 | 5.7495 | 5.8404 | 6.2031 |
| (0.5, 0, 0.5) | 1.5343 | 1.7561 | 2.0538 | 5.7495 | 5.8404 | 6.2031 |
| (0.5, 0, 0.25) | 1.5343 | 1.7561 | 2.0538 | 5.7495 | 5.8404 | 6.2031 |
| (0, 0, 0.5) | 0.8576 | 1.0007 | 1.4351 | 4.7950 | 4.8592 | 5.4531 |
| (0, 0.25, 0) | 0.8576 | 0.9994 | 1.4350 | 4.7985 | 4.8658 | 5.4292 |
| (0, 0.25, 0.5) | 0.8576 | 0.9994 | 1.4350 | 4.8010 | 4.8633 | 5.4295 |
| (0, 0.5, 0) | 0.8577 | 0.9983 | 1.4348 | 4.8060 | 4.8687 | 5.4063 |
| (0, 0.5, 0.5) | 0.8576 | 0.9982 | 1.4349 | 4.8073 | 4.8675 | 5.4064 |
| (0.458, 0.5, 0) | 1.4750 | 1.7231 | 2.0305 | 5.6213 | 5.6966 | 6.3801 |
| (0.458, 0.5, 0.25) | 1.4750 | 1.7231 | 2.0305 | 5.6213 | 5.6966 | 6.3800 |
| (0.458, 0.5, 0.5) | 1.4750 | 1.7231 | 2.0305 | 5.6212 | 5.6965 | 6.3800 |
| (0.458, 0.375, −0.25) | 1.4752 | 1.7229 | 2.0301 | 5.6210 | 5.6962 | 6.3806 |
| (0.458, 0.375, 0) | 1.4751 | 1.7229 | 2.0300 | 5.6210 | 5.6962 | 6.3806 |
| (0.458, 0.375, 0.25) | 1.4751 | 1.7229 | 2.0300 | 5.6210 | 5.6962 | 6.3806 |
| (0.458, 0.375, 0.5) | 1.4751 | 1.7229 | 2.0300 | 5.6210 | 5.6962 | 6.3805 |
| (0.458, 0.25, 0) | 1.4754 | 1.7223 | 2.0289 | 5.6204 | 5.6954 | 6.3818 |
| (0.458, 0.25, 0.25) | 1.4754 | 1.7224 | 2.0289 | 5.6204 | 5.6954 | 6.3818 |
| (0.458, 0.25, 0.5) | 1.4754 | 1.7223 | 2.0288 | 5.6204 | 5.6954 | 6.3818 |
| (0.458, 0.25, −0.25) | 1.4755 | 1.7223 | 2.0288 | 5.6203 | 5.6954 | 6.3818 |
| (0.458, 0.125, 0) | 1.4758 | 1.7218 | 2.0277 | 5.6197 | 5.6946 | 6.3830 |
| (0.458, 0.125, 0.25) | 1.4757 | 1.7218 | 2.0277 | 5.6198 | 5.6946 | 6.3831 |
| (0.458, 0.125, 0.5) | 1.4758 | 1.7218 | 2.0277 | 5.6198 | 5.6946 | 6.3830 |
| (0.458, 0.125, −0.25) | 1.4758 | 1.7218 | 2.0277 | 5.6197 | 5.6946 | 6.3830 |
| (0.458, 0, 0) | 1.4759 | 1.7216 | 2.0272 | 5.6195 | 5.6943 | 6.3835 |
| (0.458, 0, 0.25) | 1.4759 | 1.7216 | 2.0272 | 5.6195 | 5.6943 | 6.3835 |
| (0.458, 0, 0.5) | 1.4759 | 1.7216 | 2.0272 | 5.6195 | 5.6943 | 6.3835 |
| (0.083, 0, 0) | 0.8479 | 1.0154 | 1.4508 | 4.8228 | 4.8913 | 5.4759 |
| (0.083, 0, 0.5) | 0.8479 | 1.0154 | 1.4508 | 4.8253 | 4.8884 | 5.4765 |
| (0.083, 0.25, 0) | 0.8474 | 1.0143 | 1.4509 | 4.8291 | 4.8942 | 5.4543 |
| (0.083, 0.25, 0.5) | 0.8475 | 1.0143 | 1.4510 | 4.8310 | 4.8923 | 5.4547 |
| (0.083, 0.5, 0) | 0.8470 | 1.0132 | 1.4511 | 4.8359 | 4.8972 | 5.4330 |
| (0.083, 0.5, 0.5) | 0.8471 | 1.0132 | 1.4511 | 4.8370 | 4.8962 | 5.4332 |
| (0.417, 0.5, 0.5) | 1.3127 | 1.6289 | 1.9584 | 5.4441 | 5.5104 | 6.2150 |
| (0.417, 0.5, 0) | 1.3127 | 1.6290 | 1.9583 | 5.4442 | 5.5105 | 6.2150 |
| (0.417, 0.25, 0) | 1.3131 | 1.6282 | 1.9567 | 5.4425 | 5.5089 | 6.2214 |
| (0.417, 0.25, 0.5) | 1.3131 | 1.6282 | 1.9567 | 5.4425 | 5.5088 | 6.2214 |
| (0.417, 0, 0) | 1.3136 | 1.6275 | 1.9550 | 5.4409 | 5.5073 | 6.2279 |
| (0.417, 0, 0.5) | 1.3136 | 1.6275 | 1.9549 | 5.4409 | 5.5072 | 6.2278 |
| (0.167, 0, 0) | 0.8429 | 1.0639 | 1.5001 | 4.9065 | 4.9698 | 5.5437 |
| (0.167, 0, 0.5) | 0.8429 | 1.0639 | 1.5000 | 4.9077 | 4.9684 | 5.5441 |
| (0.167, 0.25, 0) | 0.8418 | 1.0632 | 1.5008 | 4.9115 | 4.9726 | 5.5265 |
| (0.167, 0.25, 0.5) | 0.8418 | 1.0631 | 1.5008 | 4.9124 | 4.9717 | 5.5267 |
| (0.167, 0.5, 0) | 0.8407 | 1.0624 | 1.5016 | 4.9168 | 4.9755 | 5.5093 |
| (0.167, 0.5, 0.5) | 0.8407 | 1.0624 | 1.5015 | 4.9173 | 4.9750 | 5.5095 |
| (0.25, 0, 0) | 0.8406 | 1.1667 | 1.5942 | 5.0269 | 5.0875 | 5.6617 |
| (0.25, 0, 0.5) | 0.8407 | 1.1667 | 1.5942 | 5.0273 | 5.0871 | 5.6619 |
| (0.25, 0.25, 0) | 0.8395 | 1.1666 | 1.5955 | 5.0306 | 5.0900 | 5.6493 |
| (0.25, 0.25, 0.5) | 0.8395 | 1.1665 | 1.5955 | 5.0309 | 5.0897 | 5.6494 |
| (0.25, 0.5, 0) | 0.8383 | 1.1664 | 1.5969 | 5.0345 | 5.0925 | 5.6369 |
| (0.25, 0.5, 0.5) | 0.8383 | 1.1665 | 1.5969 | 5.0347 | 5.0923 | 5.6370 |
| (0.333, 0.5, 0) | 0.8458 | 1.3665 | 1.7581 | 5.1945 | 5.2546 | 5.8478 |
| (0.333, 0.5, 0.5) | 0.8458 | 1.3665 | 1.7581 | 5.1944 | 5.2545 | 5.8478 |
| (0.333, 0.25, 0) | 0.8475 | 1.3660 | 1.7564 | 5.1917 | 5.2524 | 5.8566 |
| (0.333, 0.25, 0.5) | 0.8475 | 1.3660 | 1.7564 | 5.1917 | 5.2524 | 5.8566 |
| (0.333, 0, 0) | 0.8491 | 1.3655 | 1.7547 | 5.1890 | 5.2504 | 5.8653 |
| (0.333, 0, 0.5) | 0.8491 | 1.3655 | 1.7547 | 5.1891 | 5.2503 | 5.8653 |

BoltzTraP2 returned 2.0569 eV for the valence band's top and 4.7916 eV for the conduction band's bottom. Their difference is a gap of 2.735 eV, against 2.780 eV in the run that relaxed the cell, which had rVV10 and other settings. A semilocal gap is too narrow, and a hybrid functional widens it by mixing in exact exchange. In separate runs in our DFT code, the dielectric-dependent hybrid of r²SCAN made this state's gap 3.351 eV wider than r²SCAN did, so for transport the two sides were moved that much further apart. That matters only for carriers that heat excites across it, and leaves the masses as they are.

A series can swing between its points, so 40 further k-points beside the edges were calculated and kept out of the fit:

| k | V1 calculated | V1 fitted | C1 calculated | C1 fitted |
| --- | --- | --- | --- | --- |
| (−0.002, 0.011, 0.035) | 1.4351 | 1.4351 | 4.7916 | 4.7917 |
| (0.013, −0.028, 0.026) | 1.4354 | 1.4355 | 4.7925 | 4.7926 |
| (0.008, 0.071, −0.095) | 1.4352 | 1.4352 | 4.7928 | 4.7928 |
| (0.034, −0.057, −0.176) | 1.4377 | 1.4377 | 4.7981 | 4.7983 |
| (−0.002, 0.011, −0.464) | 1.4351 | 1.4351 | 4.7949 | 4.7950 |
| (0.013, −0.028, −0.474) | 1.4355 | 1.4355 | 4.7958 | 4.7958 |
| (0.008, 0.071, 0.405) | 1.4352 | 1.4352 | 4.7955 | 4.7955 |
| (0.034, −0.057, 0.324) | 1.4377 | 1.4377 | 4.7995 | 4.7996 |
| (−0.002, 0.261, 0.035) | 1.4350 | 1.4350 | 4.7990 | 4.7990 |
| (0.013, 0.222, 0.026) | 1.4354 | 1.4354 | 4.7980 | 4.7981 |
| (0.008, 0.321, −0.095) | 1.4351 | 1.4351 | 4.8022 | 4.8020 |
| (0.034, 0.193, −0.176) | 1.4376 | 1.4377 | 4.8021 | 4.8021 |
| (−0.002, 0.261, −0.464) | 1.4350 | 1.4350 | 4.8014 | 4.8014 |
| (0.013, 0.222, −0.474) | 1.4354 | 1.4354 | 4.8006 | 4.8006 |
| (0.008, 0.321, 0.405) | 1.4351 | 1.4351 | 4.8037 | 4.8037 |
| (0.034, 0.193, 0.324) | 1.4377 | 1.4377 | 4.8032 | 4.8033 |
| (−0.002, −0.489, 0.035) | 1.4349 | 1.4348 | 4.8060 | 4.8060 |
| (0.013, 0.472, 0.026) | 1.4352 | 1.4352 | 4.8066 | 4.8066 |
| (0.008, −0.429, −0.095) | 1.4350 | 1.4350 | 4.8056 | 4.8056 |
| (0.034, 0.443, −0.176) | 1.4376 | 1.4376 | 4.8110 | 4.8110 |
| (0.498, 0.011, 0.035) | 2.0537 | 2.0537 | 5.7488 | 5.7489 |
| (−0.487, −0.028, 0.026) | 2.0511 | 2.0511 | 5.7315 | 5.7333 |
| (−0.492, 0.071, −0.095) | 2.0529 | 2.0530 | 5.7424 | 5.7432 |
| (−0.466, −0.057, −0.176) | 2.0359 | 2.0360 | 5.6533 | 5.6553 |
| (0.498, 0.261, 0.035) | 2.0555 | 2.0554 | 5.7489 | 5.7490 |
| (−0.487, 0.222, 0.026) | 2.0525 | 2.0525 | 5.7317 | 5.7335 |
| (−0.492, 0.321, −0.095) | 2.0551 | 2.0551 | 5.7426 | 5.7434 |
| (−0.466, 0.193, −0.176) | 2.0369 | 2.0369 | 5.6537 | 5.6556 |
| (0.498, 0.261, −0.464) | 2.0555 | 2.0554 | 5.7490 | 5.7490 |
| (−0.487, 0.222, −0.474) | 2.0525 | 2.0524 | 5.7317 | 5.7335 |
| (−0.492, 0.321, 0.405) | 2.0551 | 2.0551 | 5.7426 | 5.7434 |
| (−0.466, 0.193, 0.324) | 2.0369 | 2.0369 | 5.6538 | 5.6557 |
| (0.498, −0.489, 0.035) | 2.0570 | 2.0570 | 5.7490 | 5.7491 |
| (−0.487, 0.472, 0.026) | 2.0544 | 2.0544 | 5.7319 | 5.7337 |
| (−0.492, −0.429, −0.095) | 2.0559 | 2.0559 | 5.7427 | 5.7435 |
| (−0.466, 0.443, −0.176) | 2.0391 | 2.0391 | 5.6547 | 5.6566 |
| (0.498, −0.489, −0.464) | 2.0570 | 2.0569 | 5.7490 | 5.7491 |
| (−0.487, 0.472, −0.474) | 2.0544 | 2.0543 | 5.7319 | 5.7337 |
| (−0.492, −0.429, 0.405) | 2.0559 | 2.0559 | 5.7427 | 5.7435 |
| (−0.466, 0.443, 0.324) | 2.0391 | 2.0390 | 5.6547 | 5.6566 |

Over all the bands, weighted by how near each level is to its edge, the root mean square miss is 0.1 meV. The series doesn't overshoot the calculated edges.

### Valleys and band edges

A valley is a minimum of a band's distance from the gap. Minima with a barrier of under 15 meV between them count as one valley, which is placed at a point of symmetry if it holds one, and its depth is that of its lowest point. These lie within 0.3 eV of their edge. Copies are those that symmetry makes, less any that are joined in that way, and more copies or bands hold more carriers at the same energy.

| Carriers | k | Depth (eV) | Copies | Bands |
| --- | --- | --- | --- | --- |
| holes | (0.5, 0.5, 0) | 0.000 | 1 | 1 |
| holes | (0.5, 0.5, 0) | 0.300 | 1 | 1 |
| electrons | (0, 0, 0) | 0.000 | 1 | 1 |
| electrons | (0, 0, 0.5) | 0.068 | 1 | 1 |

The highest valence band is 0.62 eV wide among the calculated points, and the lowest conduction band 0.96 eV.

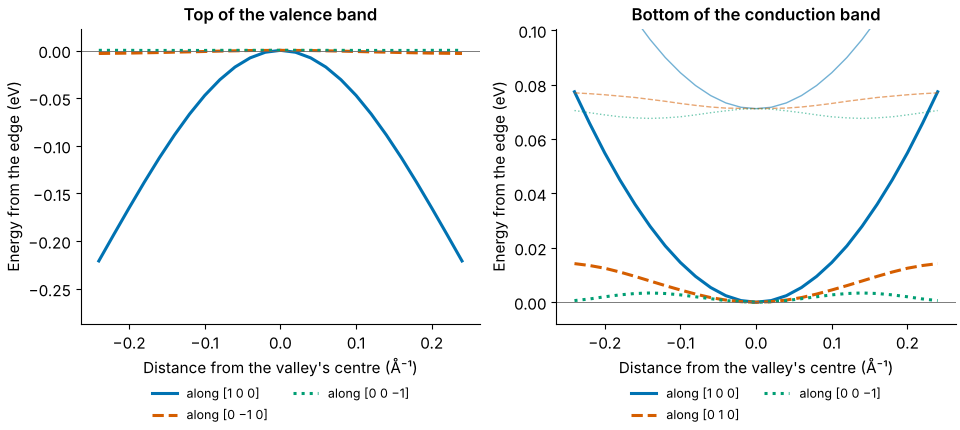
The interpolated bands of KRb3Ca6Au2F18 (S23) near each edge, in r²SCAN, along the three principal axes of that side's conductivity. Thick lines are the band at the edge, and thin ones any of the next three that come into view. The two panels have their own scales.

The band at the holes' edge, in eV from that edge, through k = (0.5, 0.5, 0):

| Distance (Å⁻¹) | Along [1 0 0] | Along [0 −1 0] | Along [0 0 −1] |
| --- | --- | --- | --- |
| −0.24 | −0.2208 | −0.0031 | 0.0002 |
| −0.22 | −0.1928 | −0.0029 | 0.0002 |
| −0.20 | −0.1652 | −0.0027 | 0.0002 |
| −0.18 | −0.1383 | −0.0024 | 0.0001 |
| −0.16 | −0.1126 | −0.0021 | 0.0001 |
| −0.14 | −0.0886 | −0.0017 | 0.0001 |
| −0.12 | −0.0666 | −0.0014 | 0.0001 |
| −0.10 | −0.0471 | −0.0010 | 0.0001 |
| −0.08 | −0.0306 | −0.0006 | 0.0002 |
| −0.06 | −0.0173 | −0.0003 | 0.0002 |
| −0.04 | −0.0077 | 0.0000 | 0.0002 |
| −0.02 | −0.0018 | 0.0001 | 0.0002 |
| 0.00 | 0.0002 | 0.0002 | 0.0002 |
| 0.02 | −0.0018 | 0.0001 | 0.0002 |
| 0.04 | −0.0077 | 0.0000 | 0.0002 |
| 0.06 | −0.0173 | −0.0003 | 0.0002 |
| 0.08 | −0.0306 | −0.0006 | 0.0002 |
| 0.10 | −0.0471 | −0.0010 | 0.0001 |
| 0.12 | −0.0666 | −0.0014 | 0.0001 |
| 0.14 | −0.0886 | −0.0017 | 0.0001 |
| 0.16 | −0.1126 | −0.0021 | 0.0001 |
| 0.18 | −0.1383 | −0.0024 | 0.0001 |
| 0.20 | −0.1652 | −0.0027 | 0.0002 |
| 0.22 | −0.1928 | −0.0029 | 0.0002 |
| 0.24 | −0.2208 | −0.0031 | 0.0002 |

Its rise is its mean move away from the gap at ±0.04 Å⁻¹, and a parabola has m/mₑ = 3.81 eV Å² × k² over that rise. These masses are the fitted series' at this one point, and the next section's average over all the warm carriers.

| Along | Rise (meV) | Mass (mₑ) |
| --- | --- | --- |
| [1 0 0] | 7.90 | 0.77 |
| [0 −1 0] | 0.20 | flat |
| [0 0 −1] | 0.00 | flat |

The band at the electrons' edge, in eV from that edge, through k = (0, 0, 0):

| Distance (Å⁻¹) | Along [1 0 0] | Along [0 1 0] | Along [0 0 −1] |
| --- | --- | --- | --- |
| −0.24 | 0.0774 | 0.0142 | 0.0006 |
| −0.22 | 0.0658 | 0.0135 | 0.0012 |
| −0.20 | 0.0549 | 0.0125 | 0.0020 |
| −0.18 | 0.0450 | 0.0111 | 0.0027 |
| −0.16 | 0.0360 | 0.0095 | 0.0032 |
| −0.14 | 0.0279 | 0.0078 | 0.0034 |
| −0.12 | 0.0207 | 0.0061 | 0.0032 |
| −0.10 | 0.0146 | 0.0045 | 0.0027 |
| −0.08 | 0.0095 | 0.0030 | 0.0020 |
| −0.06 | 0.0054 | 0.0017 | 0.0013 |
| −0.04 | 0.0024 | 0.0008 | 0.0006 |
| −0.02 | 0.0006 | 0.0002 | 0.0002 |
| 0.00 | 0.0000 | 0.0000 | 0.0000 |
| 0.02 | 0.0006 | 0.0002 | 0.0002 |
| 0.04 | 0.0024 | 0.0008 | 0.0006 |
| 0.06 | 0.0054 | 0.0017 | 0.0013 |
| 0.08 | 0.0095 | 0.0030 | 0.0020 |
| 0.10 | 0.0146 | 0.0045 | 0.0027 |
| 0.12 | 0.0207 | 0.0061 | 0.0032 |
| 0.14 | 0.0279 | 0.0078 | 0.0034 |
| 0.16 | 0.0360 | 0.0095 | 0.0032 |
| 0.18 | 0.0450 | 0.0111 | 0.0027 |
| 0.20 | 0.0549 | 0.0125 | 0.0020 |
| 0.22 | 0.0658 | 0.0135 | 0.0012 |
| 0.24 | 0.0774 | 0.0142 | 0.0006 |

Its rises and masses are found in the same way.

| Along | Rise (meV) | Mass (mₑ) |
| --- | --- | --- |
| [1 0 0] | 2.40 | 2.5 |
| [0 1 0] | 0.80 | 7.6 |
| [0 0 −1] | 0.60 | 10 |

### Effective masses

The mass that counts for conduction averages over every valley and band that the carriers occupy. With one time τ between collisions, σ = ne²τ/m, so the calculated σ/τ and n give the tensor 1/m without any knowledge of τ.

For holes at 300 K, BoltzTraP2 returned these densities and conductivities, with σ/τ in 10¹⁶ S/(m s):

| Fermi level into the band (eV) | Holes per cm³ | xx | xy | xz | yy | yz | zz |
| --- | --- | --- | --- | --- | --- | --- | --- |
| −0.240 | 1.34×10¹⁶ | 0.0000 | 0.0000 | 0.0000 | 0.0453 | 0.0000 | 0.0000 |
| −0.220 | 2.89×10¹⁶ | 0.0001 | 0.0000 | 0.0000 | 0.0981 | 0.0000 | 0.0000 |
| −0.200 | 6.27×10¹⁶ | 0.0002 | 0.0000 | 0.0000 | 0.2127 | 0.0000 | 0.0000 |
| −0.180 | 1.36×10¹⁷ | 0.0004 | 0.0000 | 0.0000 | 0.4609 | 0.0000 | 0.0000 |
| −0.160 | 2.94×10¹⁷ | 0.0008 | 0.0000 | 0.0000 | 0.9982 | 0.0000 | 0.0000 |
| −0.140 | 6.37×10¹⁷ | 0.0018 | 0.0000 | 0.0000 | 2.1602 | 0.0000 | 0.0000 |
| −0.120 | 1.38×10¹⁸ | 0.0039 | 0.0000 | 0.0000 | 4.6660 | 0.0000 | 0.0000 |
| −0.100 | 2.96×10¹⁸ | 0.0084 | 0.0000 | 0.0000 | 10.0368 | 0.0000 | 0.0000 |
| −0.080 | 6.32×10¹⁸ | 0.0177 | 0.0000 | 0.0000 | 21.4031 | 0.0000 | 0.0000 |
| −0.060 | 1.33×10¹⁹ | 0.0358 | 0.0000 | 0.0000 | 44.8274 | 0.0000 | 0.0001 |
| −0.040 | 2.69×10¹⁹ | 0.0681 | 0.0000 | −0.0001 | 90.6253 | 0.0000 | 0.0002 |
| −0.020 | 5.13×10¹⁹ | 0.1155 | 0.0000 | −0.0001 | 171.9680 | 0.0000 | 0.0003 |
| 0.000 | 8.91×10¹⁹ | 0.1656 | 0.0000 | −0.0001 | 296.1220 | 0.0000 | 0.0004 |

Between those rows, the 1.0×10¹⁷ holes per cm³ of a net doping of 10¹⁷ have this σ/τ, in the same unit:

```
    0.0003     0.0000     0.0000
    0.0000     0.3391     0.0000
    0.0000     0.0000     0.0000
```

Dividing by ne²/mₑ = 0.2818, also in that unit, gives 1/m in 1/mₑ:

```
    0.001     0.000     0.000
    0.000     1.203     0.000
    0.000     0.000     0.000
```

Its principal masses are 0.83 along [−1 0 0], over 30 along [0 −1 0] and over 30 along [0 0 −1]. The conductivity mass of grains side by side is their harmonic mean, 2.49 mₑ. The Fermi level lies 0.188 eV from the edge, inside the gap, where one parabolic band of free electrons would hold 1.75×10¹⁶ per cm³. The density-of-states mass is therefore (1.00×10¹⁷/1.75×10¹⁶)^(2/3) = 3.20 mₑ.

With four different tenths of the k-points left out of the fit, though never the two at the edges, the conductivity mass is 2.491, 2.490, 2.491 and 2.491. Its largest change, 4.2×10⁻⁴ mₑ, is taken as the error from the sampling.

For electrons at 300 K, BoltzTraP2 returned these densities and conductivities, with σ/τ in 10¹⁶ S/(m s):

| Fermi level into the band (eV) | Electrons per cm³ | xx | xy | xz | yy | yz | zz |
| --- | --- | --- | --- | --- | --- | --- | --- |
| −0.250 | 1.44×10¹⁶ | 0.0006 | 0.0000 | 0.0000 | 0.0139 | 0.0000 | 0.0001 |
| −0.230 | 3.11×10¹⁶ | 0.0013 | 0.0000 | 0.0000 | 0.0301 | 0.0000 | 0.0001 |
| −0.210 | 6.75×10¹⁶ | 0.0028 | 0.0000 | 0.0000 | 0.0653 | 0.0000 | 0.0003 |
| −0.190 | 1.46×10¹⁷ | 0.0060 | 0.0000 | 0.0000 | 0.1415 | 0.0000 | 0.0007 |
| −0.170 | 3.17×10¹⁷ | 0.0131 | 0.0000 | 0.0000 | 0.3067 | 0.0000 | 0.0015 |
| −0.150 | 6.86×10¹⁷ | 0.0283 | 0.0000 | 0.0000 | 0.6642 | 0.0000 | 0.0032 |
| −0.130 | 1.48×10¹⁸ | 0.0612 | 0.0000 | −0.0001 | 1.4372 | 0.0000 | 0.0070 |
| −0.110 | 3.21×10¹⁸ | 0.1316 | 0.0000 | −0.0001 | 3.1031 | 0.0000 | 0.0150 |
| −0.090 | 6.89×10¹⁸ | 0.2804 | 0.0000 | −0.0003 | 6.6698 | 0.0000 | 0.0318 |
| −0.070 | 1.47×10¹⁹ | 0.5861 | 0.0000 | −0.0006 | 14.2004 | 0.0000 | 0.0663 |
| −0.050 | 3.07×10¹⁹ | 1.1783 | 0.0000 | −0.0013 | 29.6526 | 0.0000 | 0.1322 |
| −0.030 | 6.20×10¹⁹ | 2.1992 | 0.0000 | −0.0024 | 59.6626 | 0.0000 | 0.2434 |

Between those rows, the 1.0×10¹⁷ electrons per cm³ of a net doping of 10¹⁷ have this σ/τ, in the same unit:

```
    0.004135     0.000000    -0.000005
    0.000000     0.096809     0.000000
   -0.000005     0.000000     0.000471
```

Dividing by ne²/mₑ = 0.2818, also in that unit, gives 1/m in 1/mₑ:

```
    0.01467     0.00000    -0.00002
    0.00000     0.34355     0.00000
   -0.00002     0.00000     0.00167
```

Its principal masses are 2.9 along [−1 0 0], over 30 along [0 −1 0] and over 30 along [0 0 −1]. The conductivity mass of grains side by side is their harmonic mean, 8.34 mₑ. The Fermi level lies 0.200 eV from the edge, inside the gap, where one parabolic band of free electrons would hold 1.10×10¹⁶ per cm³. The density-of-states mass is therefore (1.00×10¹⁷/1.10×10¹⁶)^(2/3) = 4.35 mₑ.

With four different tenths of the k-points left out of the fit, though never the two at the edges, the conductivity mass is 8.319, 8.324, 8.368 and 8.314. Its largest change, 0.032 mₑ, is taken as the error from the sampling. BoltzTraP2's four fits and sums, for both carriers, took 10 s on 4 CPUs (AMD EPYC).

Hotter carriers reach further from the edge, where a band is no longer a parabola and other valleys begin:

| Carriers | T (K) | Lightest | Middle | Heaviest | Conductivity mass | Density-of-states mass |
| --- | --- | --- | --- | --- | --- | --- |
| holes | 300 | 0.831 | over 30 | over 30 | 2.49 | 3.20 |
| holes | 600 | 0.905 | over 30 | over 30 | 2.71 | 2.09 |
| holes | 900 | 0.990 | over 30 | over 30 | 2.97 | 1.65 |
| electrons | 300 | 2.91 | over 30 | over 30 | 8.34 | 4.35 |
| electrons | 600 | 3.10 | over 30 | over 30 | 9.10 | 3.44 |
| electrons | 900 | 3.22 | over 30 | over 30 | 9.54 | 2.95 |

### The undoped crystal

A band holds carriers as N = 2(m kT/2πħ²)^(3/2) levels at its edge would, with m the density-of-states mass above. Heat then excites nᵢ = √(N_c N_v) exp(−E_g/2kT) of each kind. The gap is 2.735 + 3.351 = 6.086 eV, with the correction from the dielectric-dependent hybrid of r²SCAN, and is kept at its value for atoms at rest. Hybrids differ in how much exact exchange they mix in, and so in the gap. In the calculation of this polymorph's optics, HSE06 widens it by 3.713 − 2.780 = 0.933 eV. That would multiply nᵢ at 300 K by exp((3.351 − 0.933) eV/2kT), which is about 2.0×10²⁰, and shows how uncertain nᵢ is.

| T (K) | N_c (per cm³) | N_v (per cm³) | E_g/2kT | nᵢ (per cm³) | Fermi level above the valence top (eV) |
| --- | --- | --- | --- | --- | --- |
| 300 | 2.27×10²⁰ | 1.44×10²⁰ | 117.70 | 1.38×10⁻³¹ | 3.037 |
| 600 | 4.53×10²⁰ | 2.14×10²⁰ | 58.85 | 8.60×10⁻⁶ | 3.023 |
| 900 | 6.61×10²⁰ | 2.77×10²⁰ | 39.23 | 3910 | 3.009 |

### Limits

A mass's error bar is its largest change when a tenth of the k-points is left out of the fit. That covers the sampling alone, and not the functional or the model. Along [0 −1 0] and [0 0 −1] the holes' mass is over 3, so their motion that way would be by hopping, and band transport's values along it aren't to be believed. Spin–orbit coupling is left out of S23, though heavy elements make up much of a band edge in the run that relaxed the cell, so that side's mass is uncertain. No Boltzmann mobility is given for holes. It would need the static permittivity and the elastic constants of this cell from DFT. No Boltzmann mobility is given for electrons. The electrons' conductivity mass is over 3 electron masses, so they would go only about an atomic spacing between collisions, and band transport doesn't describe them. Whether the crystal can be doped is a question for its defects.
